# Simulated properties of Fe5Pd4O2F14, polymorph S8

The nominal charges in Fe5Pd4O2F14 are Fe +2, Pd +2, O -2 and F -1. A structure search gave the polymorphs and their orderings their names. “The learned potential” is the interatomic potential of that search. Our DFT code, like VASP, is a plane-wave DFT code. These logs supplement a report on the compound, whose other calculations supply the inputs that aren't derived here.

S8, an ordered state, as relaxed in r²SCAN+rVV10 with no U, in fractional coordinates:
P1; a 5.359, b 5.428, c 27.498, α 85.3, β 88.3, γ 61.5
Fe 0.829 0.923 0.382
Fe 0.141 0.483 0.102
Fe 0.970 0.997 0.894
Fe 0.263 0.516 0.591
Fe 0.147 0.333 0.313
Fe 0.607 0.767 0.742
Fe 0.287 0.393 0.818
Fe 0.822 0.075 0.172
Fe 0.484 0.704 0.242
Fe 0.924 0.146 0.665
Pd 0.915 0.183 0.001
Pd 0.036 0.724 0.487
Pd 0.914 0.682 0.998
Pd 0.036 0.223 0.487
Pd 0.418 0.183 0.996
Pd 0.538 0.722 0.485
Pd 0.535 0.223 0.487
Pd 0.404 0.685 0.000
O 0.100 0.336 0.045
O 0.860 0.069 0.441
O 0.211 0.379 0.533
O 0.763 0.030 0.952
F 0.691 0.313 0.225
F 0.855 0.863 0.701
F 0.279 0.008 0.699
F 0.187 0.140 0.858
F 0.216 0.619 0.279
F 0.894 0.357 0.137
F 0.104 0.880 0.614
F 0.626 0.270 0.860
F 0.745 0.574 0.299
F 0.753 0.789 0.206
F 0.075 0.052 0.349
F 0.891 0.867 0.112
F 0.576 0.241 0.627
F 0.351 0.766 0.928
F 0.544 0.146 0.336
F 0.517 0.094 0.778
F 0.223 0.834 0.186
F 0.942 0.515 0.781
F 0.685 0.441 0.706
F 0.564 0.796 0.413
F 0.361 0.677 0.785
F 0.276 0.095 0.260
F 0.082 0.540 0.373
F 0.413 0.603 0.072
F 0.031 0.672 0.865
F 0.998 0.422 0.627
F 0.521 0.645 0.557
F 0.426 0.259 0.149
Fe has 5 or 6 O/F at 1.87–2.04 Å; Pd has 2 O/F at 1.98–2.05 Å; Pd–Pd contacts of 2.63 Å.
By those neighbours, the Fe polyhedra share corners with one another and form sheets; the Pd polyhedra share corners with one another and form isolated groups and sheets. All the bonds between cations and anions together form a three-dimensional network.

A calculation below may use another cell or other axes, or relax the structure again.

## Magnetism of Fe5Pd4O2F14, polymorph S8

These runs look for the magnetic ground state. They fix a Hubbard U, try several fillings of the open shells, and go on to compare spin orders where there are any to compare.

Starting structure, polymorph S8, as r²SCAN+rVV10 relaxed it
atoms  volume (Å³ an atom)
50     14.013

Our DFT code, linear response in r²SCAN+U, polymorph S8, in a first state, with U in = Fe 4.0 eV, Pd 4.0 eV, cell repeated 1×1×1
Crystal: 50 atoms, lattice volume = 700.642 Å³
Fe (atom 32 and its equivalents): n₀ = 5.6771, χ₀ = -0.3019 eV⁻¹, χ = -0.1189 eV⁻¹, U = 5.085 eV
Fe (atom 33 and its equivalents): n₀ = 5.6701, χ₀ = -0.3126 eV⁻¹, χ = -0.1203 eV⁻¹, U = 5.109 eV
Fe (atom 34 and its equivalents): n₀ = 5.6810, χ₀ = -0.3541 eV⁻¹, χ = -0.1238 eV⁻¹, U = 5.232 eV
Fe (atom 35 and its equivalents): n₀ = 5.6724, χ₀ = -0.2907 eV⁻¹, χ = -0.1171 eV⁻¹, U = 5.090 eV
Fe (atom 36 and its equivalents): n₀ = 5.5427, χ₀ = -0.3084 eV⁻¹, χ = -0.1128 eV⁻¹, U = 5.612 eV
Fe (atom 37 and its equivalents): n₀ = 5.5968, χ₀ = -1.1727 eV⁻¹, χ = -0.1231 eV⁻¹, U = 7.294 eV
Fe (atom 38 and its equivalents): n₀ = 5.5386, χ₀ = -0.4038 eV⁻¹, χ = -0.1141 eV⁻¹, U = 6.293 eV
Fe (atom 39 and its equivalents): n₀ = 5.5500, χ₀ = -0.3414 eV⁻¹, χ = -0.1155 eV⁻¹, U = 5.741 eV
Fe (atom 40 and its equivalents): n₀ = 5.6115, χ₀ = -0.9879 eV⁻¹, χ = -0.1219 eV⁻¹, U = 7.213 eV
Fe (atom 41 and its equivalents): n₀ = 5.5344, χ₀ = -0.3419 eV⁻¹, χ = -0.1097 eV⁻¹, U = 6.163 eV
Pd (atom 42 and its equivalents): n₀ = 9.2401, χ₀ = -0.2199 eV⁻¹, χ = -0.1125 eV⁻¹, U = 4.329 eV
Pd (atom 43 and its equivalents): n₀ = 9.2618, χ₀ = -0.1989 eV⁻¹, χ = -0.1067 eV⁻¹, U = 4.348 eV
Pd (atom 44 and its equivalents): n₀ = 9.2425, χ₀ = -0.2072 eV⁻¹, χ = -0.1103 eV⁻¹, U = 4.209 eV
Pd (atom 45 and its equivalents): n₀ = 9.2109, χ₀ = -0.2081 eV⁻¹, χ = -0.1088 eV⁻¹, U = 4.427 eV
Pd (atom 46 and its equivalents): n₀ = 9.2216, χ₀ = -0.2152 eV⁻¹, χ = -0.1109 eV⁻¹, U = 4.402 eV
Pd (atom 47 and its equivalents): n₀ = 9.0419, χ₀ = -0.1931 eV⁻¹, χ = -0.1131 eV⁻¹, U = 3.665 eV
Pd (atom 48 and its equivalents): n₀ = 9.2218, χ₀ = -0.2548 eV⁻¹, χ = -0.1115 eV⁻¹, U = 5.048 eV
Pd (atom 49 and its equivalents): n₀ = 9.0333, χ₀ = -0.1978 eV⁻¹, χ = -0.1142 eV⁻¹, U = 3.680 eV

Our DFT code, linear response in r²SCAN+U, polymorph S8, in the lowest state of the search below, with U in = Fe 5.88 eV, Pd 4.26 eV, cell repeated 1×1×1
Crystal: 50 atoms, lattice volume = 700.642 Å³
The response gave no U.



Occupation-matrix control in r²SCAN+U, polymorph S8, Fe with 6 electrons: 6 of 9 starts converged (the shell has 5 high-spin fillings), and the lowest 6 are listed
start                         above lowest (eV an ion)  gap (eV)  moments (μB)
↑ z2 xz yz x2-y2 xy, ↓ z2     0.0000                    0.00      O |m| 0.11 to 0.12 F |m| 0.05 to 0.13 Fe |m| 3.99 to 4.19 Pd |m| 0.05 to 0.41
↑ z2 xz yz x2-y2 xy, ↓ x2-y2  0.0002                    0.00      O |m| 0.11 to 0.12 F |m| 0.05 to 0.13 Fe |m| 3.99 to 4.19 Pd |m| 0.05 to 0.41
↑ z2 xz yz x2-y2 xy, ↓ yz     0.1368                    0.00      O |m| 0.00 to 0.12 F |m| 0.01 to 0.13 Fe |m| 1.69 to 4.21 Pd |m| 0.02 to 0.41
↑ z2 xz yz x2-y2 xy, ↓ xy     0.1485                    0.00      O |m| 0.01 to 0.13 F |m| 0.00 to 0.13 Fe |m| 1.68 to 4.22 Pd |m| 0.02 to 0.32
↑ z2 xz yz x2-y2 xy, ↓ xz     0.1504                    0.00      O |m| 0.00 to 0.13 F |m| 0.00 to 0.13 Fe |m| 0.01 to 4.21 Pd |m| 0.00 to 0.29
↑ xz yz x2-y2 xy, ↓ xz xy     0.9765                    0.00      O |m| 0.04 to 0.11 F |m| 0.00 to 0.13 Fe |m| 0.88 to 4.18 Pd |m| 0.03 to 0.37

Occupation-matrix control in r²SCAN+U, polymorph S8, Pd with 9 electrons on six of the cell's eight Pd ions, over which the whole cell's energy is shared, while the others start as they last ended: 4 of 5 starts converged (the shell has 5 high-spin fillings), and the lowest 4 are listed. Heights are counted from the state that the search began with, which lies below them all
start                                  above lowest (eV an ion)  gap (eV)  moments (μB)
↑ z2 xz yz x2-y2 xy, ↓ z2 yz x2-y2 xy  0.0011                    0.00      O |m| 0.11 to 0.13 F |m| 0.05 to 0.13 Fe |m| 4.01 to 4.19 Pd |m| 0.15 to 0.32
↑ z2 xz yz x2-y2 xy, ↓ xz yz x2-y2 xy  0.9313                    0.00      O |m| 0.04 to 0.13 F |m| 0.00 to 0.13 Fe |m| 0.93 to 4.19 Pd |m| 0.03 to 0.28
↑ z2 xz yz x2-y2 xy, ↓ z2 xz yz xy     1.2271                    0.00      O |m| 0.01 to 0.12 F |m| 0.01 to 0.13 Fe |m| 0.01 to 4.18 Pd |m| 0.01 to 0.36
↑ z2 xz yz x2-y2 xy, ↓ z2 xz x2-y2 xy  1.2570                    0.00      O |m| 0.05 to 0.10 F |m| 0.02 to 0.13 Fe |m| 0.91 to 4.18 Pd |m| 0.01 to 0.23

Occupation-matrix control in r²SCAN+U, polymorph S8, Pd with 8 electrons on two of the cell's eight Pd ions, over which the whole cell's energy is shared, while the others start as they last ended: 12 of 12 starts converged (the shell has 10 high-spin fillings), and the lowest 10 are listed
start                               above lowest (eV an ion)  gap (eV)  moments (μB)
↑ z2 yz x2-y2 xy, ↓ z2 yz x2-y2 xy  0.0000                    0.00      O |m| 0.11 to 0.12 F |m| 0.06 to 0.13 Fe |m| 3.98 to 4.19 Pd |m| 0.05 to 0.42
↑ z2 xz yz x2-y2 xy, ↓ z2 x2-y2 xy  0.6249                    0.00      O |m| 0.05 to 0.12 F |m| 0.01 to 0.13 Fe |m| 1.72 to 4.20 Pd |m| 0.02 to 0.41
↑ z2 xz yz x2-y2 xy, ↓ z2 xz yz     0.7114                    0.00      O |m| 0.02 to 0.13 F |m| 0.01 to 0.13 Fe |m| 1.66 to 4.21 Pd |m| 0.00 to 0.20
↑ z2 xz yz x2-y2 xy, ↓ xz yz x2-y2  0.7329                    0.00      O |m| 0.04 to 0.14 F |m| 0.00 to 0.13 Fe |m| 1.72 to 4.21 Pd |m| 0.02 to 0.21
↑ z2 xz yz x2-y2 xy, ↓ yz x2-y2 xy  0.8851                    0.00      O |m| 0.06 to 0.12 F |m| 0.05 to 0.13 Fe |m| 1.49 to 4.20 Pd |m| 0.03 to 0.27
↑ z2 xz yz x2-y2 xy, ↓ xz yz xy     1.3896                    0.00      O |m| 0.01 to 0.12 F |m| 0.00 to 0.13 Fe |m| 1.67 to 4.22 Pd |m| 0.01 to 0.08
↑ z2 xz yz x2-y2 xy, ↓ xz x2-y2 xy  1.5390                    0.00      O |m| 0.02 to 0.12 F |m| 0.01 to 0.13 Fe |m| 0.02 to 4.22 Pd |m| 0.05 to 0.36
↑ z2 xz yz x2-y2 xy, ↓ z2 yz x2-y2  1.7060                    0.00      O |m| 0.08 to 0.12 F |m| 0.04 to 0.13 Fe |m| 0.24 to 4.20 Pd |m| 0.01 to 0.18
↑ z2 xz yz x2-y2 xy, ↓ z2 yz xy     1.7664                    0.00      O |m| 0.01 to 0.12 F |m| 0.01 to 0.13 Fe |m| 0.96 to 4.19 Pd |m| 0.01 to 0.33
↑ xz yz x2-y2 xy, ↓ xz yz x2-y2 xy  2.3575                    0.00      O |m| 0.07 to 0.12 F |m| 0.01 to 0.13 Fe |m| 1.27 to 4.18 Pd |m| 0.01 to 0.25

U-ramping in r²SCAN+U, polymorph S8
share of U  E (eV)         gap (eV)
0           -125697.29409  0.0
0.1         -125694.17903  0.0
0.2         -125691.13975  0.0
0.4         -125685.26168  0.0
0.6         -125679.6523   0.0
0.8         -125674.31813  0.0
1           -125669.30718  0.0

The routes to the ground state at that U, polymorph S8. Each is named for its start, which the run is free to leave. The fillings tried have the nominal charge's count of electrons, or one within an electron of it. Where none of them beat the state that the search began with, an element's lowest filling is that state's
route                          E (eV)         gap (eV)  moments (μB)
lowest of all                  -125669.49347  0.0       O +0.12,+0.11,+0.12,-0.07 F |m| 0.00 to 0.13 Fe |m| 3.67 to 4.20 Pd +0.05,-0.07,+0.02,-0.41,+0.14,+0.31,-0.10,-0.11
each element's lowest filling  -125667.56565  0.0       O +0.10,+0.08,+0.13,+0.12 F |m| 0.05 to 0.13 Fe |m| 1.43 to 4.20 Pd -0.27,-0.06,-0.07,-0.29,-0.12,+0.21,+0.06,+0.26
Our code's search              -125669.49347  0.0       O +0.12,+0.11,+0.12,-0.07 F |m| 0.00 to 0.13 Fe |m| 3.67 to 4.20 Pd +0.05,-0.07,+0.02,-0.41,+0.14,+0.31,-0.10,-0.11
U-ramping                      -125669.30718  0.0       O +0.12,+0.12,+0.11,+0.11 F |m| 0.05 to 0.13 Fe |m| 3.99 to 4.19 Pd -0.15,-0.05,-0.21,-0.41,-0.16,+0.29,-0.05,+0.27

Unlike fillings after relaxation of the cell and atoms in r²SCAN+U+D4, polymorph S8. The spin orders are calculated on filling 3
state      atoms  volume (Å³ an atom)  space group  E (eV)         gap (eV)  moments (μB)
filling 1  50     14.48                P1           -125673.58358  0.0       O +0.14,+0.13,+0.10,+0.03 F |m| 0.01 to 0.13 Fe |m| 3.44 to 4.21 Pd -0.00,-0.18,+0.01,+0.16,+0.02,+0.60,-0.31,+0.04
filling 2  50     14.459               P1           -125673.64783  0.0       O +0.14,+0.13,+0.08,+0.03 F |m| 0.01 to 0.13 Fe |m| 3.44 to 4.21 Pd -0.00,-0.09,+0.01,-0.56,+0.02,+0.46,-0.10,+0.04
filling 3  50     14.262               P1           -125673.75776  0.0       O +0.03,+0.08,+0.11,+0.13 F |m| 0.01 to 0.13 Fe |m| 3.45 to 4.22 Pd +0.03,-0.12,+0.01,-0.58,+0.03,+0.64,-0.15,+0.02

The same in HSE06+D4, polymorph S8
state      E (eV)         gap (eV)  moments (μB)
filling 3  -125504.76955  0.0       O +0.06,+0.12,+0.14,+0.16 F |m| 0.03 to 0.16 Fe |m| 3.54 to 4.17 Pd +0.03,-0.05,+0.02,-0.38,+0.00,+0.39,-0.05,+0.01
filling 2  -125499.31828  0.0       O +0.15,+0.14,+0.12,+0.05 F |m| 0.02 to 0.16 Fe |m| 0.93 to 4.13 Pd +0.01,-0.03,+0.03,-0.31,+0.02,+0.09,+0.01,+0.01
filling 1  -125498.70598  0.0       O +0.17,-0.13,+0.10,+0.05 F |m| 0.00 to 0.16 Fe |m| 0.93 to 4.14 Pd +0.01,+0.06,+0.03,+0.07,+0.02,+0.47,-0.09,+0.01

The primitive cell to which the supercells and wavevectors below refer, and its spins, polymorph S8
a =   5.4408   0.0234  -0.0022  (Å; length 5.441)
b =   2.6339   4.7624  -0.0360  (Å; length 5.442)
c =   1.0561   1.9311  27.5716  (Å; length 27.659)
element  fractional position   moment (μB)
Fe       0.8000 0.9641 0.3825  +4.06
Fe       0.1335 0.4805 0.1001  +3.45
Fe       0.9748 0.0108 0.8933  +4.03
Fe       0.3246 0.4679 0.5959  +4.02
Fe       0.1286 0.3561 0.3111  +4.19
Fe       0.6298 0.7375 0.7460  +4.22
Fe       0.2948 0.3737 0.8207  +4.21
Fe       0.8010 0.0855 0.1668  +4.14
Fe       0.4738 0.7121 0.2382  +4.19
Fe       0.9697 0.1057 0.6702  +4.19
Pd       0.0236 0.2783 0.4865  -0.58
Pd       0.5241 0.7740 0.4922  +0.64
smaller moments, which no order below turns over: Pd -0.12, Pd -0.14
The search's lowest state has them antiparallel. They are parallel in all that follows, which therefore isn't the ground state.

Collinear spin orders in r²SCAN+U, polymorph S8: the lowest 14 of 32, each against parallel spins in its own supercell (rows of the matrix on the primitive cell)
supercell    spins                     above parallel (meV a primitive cell)  gap (eV)
100/010/001  uuuududduddd              -665.708                               0.00
100/010/001  uuuuuududddd              -524.526                               0.00
100/010/001  uuuududddddd              -506.675                               0.00
100/010/001  uuuuduududdd              -489.980                               0.00
100/010/001  ududuududuuu              -404.998                               0.00
101/011/002  uuddududuuuddduuuuuudddu  -363.851                               0.00
100/010/001  uuuudduuuddd              -354.351                               0.00
100/010/001  ududduduuudu              -342.863                               0.00
101/011/002  dudduuuuudududdudddddudu  -326.885                               0.00
100/010/001  uududddduddu              -312.825                               0.00
100/010/001  ududdduududu              -312.562                               0.00
100/010/001  uuudduddduuu              -306.959                               0.00
101/011/002  duudududddduudduuududuud  -286.268                               0.00
100/010/001  uuuuuuduuddu              -282.142                               0.00

The order that is called the lowest from here on, polymorph S8
uuuududduddd in 100/010/001

Heisenberg fit, E = −Σ J s·s′ over pairs of unit spins within 7.0 Å, polymorph S8: 32 orders, rms energy 303.903 meV, rms miss of an order that is left out 23.109 meV
pair   distance (Å)  pairs a cell  J (meV)         error (meV)
Fe–Fe  3.51–3.71     7             -10.916         1.148
Fe–Fe  3.73–3.83     17            -15.851         0.807
Fe–Fe  4.81–4.97     3             1.186           1.579
Fe–Fe  5.02–5.17     11            -0.225          0.772
Fe–Fe  5.24–5.29     4             -0.476          1.251
Fe–Fe  5.44–5.51     30            -1.273          0.403
Fe–Fe  5.83–5.96     2             not determined
Fe–Fe  6.11–6.20     3             not determined
Fe–Fe  6.36–6.54     7             not determined
Fe–Fe  6.57–6.77     19            not determined
Fe–Fe  6.78–6.78     1             not determined
Fe–Fe  6.99–6.99     1             not determined
Fe–Pd  3.61–3.64     2             -0.558          3.162
Fe–Pd  3.92–3.96     2             -23.187         3.093
Fe–Pd  4.24–4.24     1             -4.197          3.932
Fe–Pd  4.52–4.72     4             -7.516          2.843
Fe–Pd  4.76–4.87     3             -4.288          2.268
Fe–Pd  5.10–5.12     2             not determined
Fe–Pd  5.61–5.75     3             not determined
Fe–Pd  5.85–5.85     1             not determined
Fe–Pd  6.31–6.49     5             not determined
Fe–Pd  6.60–6.74     2             not determined
Fe–Pd  6.85–6.94     4             not determined
Pd–Pd  2.75–2.77     2             13.853          2.600
Pd–Pd  4.69–4.70     2             0.203           2.564
Pd–Pd  5.44–5.51     6             not determined

Classical Monte Carlo on the fitted couplings, without anisotropy, polymorph S8. Those that aren't determined keep the damped fit's own values. The order parameter m is the root of the spins' share in their strongest wavevector, and the other columns are the largest cell's. χ is from the net moment's mean square with nothing subtracted, so in a cell with a net moment it grows with the cell
T (K)  m, 864 spins  m, 1536 spins  m, 3456 spins  C (k_B a spin)  χ (μB/T a spin)  net moment / saturation  wavevector
23.7   0.865         0.895          0.921          1.20            6.52             0.128                    0 0 0
31.4   0.838         0.873          0.826          1.11            3.86             0.113                    0 0 0
41.7   0.808         0.800          0.727          0.87            1.37             0.076                    0 0 0.5
51.6   0.827         0.721          0.807          1.02            2.11             0.107                    0 0 0
68.4   0.756         0.773          0.662          1.28            1.02             0.086                    0 0 0
84.6   0.743         0.684          0.622          1.23            0.683            0.078                    0 0 0
112    0.619         0.604          0.566          1.58            0.338            0.062                    0 0 0
149    0.510         0.483          0.429          1.49            0.0841           0.034                    0 0 0.5
184    0.298         0.244          0.186          1.33            0.0171           0.017                    0 0 0
244    0.216         0.169          0.121          0.44            0.00566          0.011                    0.083 0 0.5
302    0.205         0.158          0.110          0.26            0.00468          0.011                    0.083 0.083 0.5
401    0.199         0.153          0.104          0.16            0.00456          0.013                    0 0.083 0.5

Peaks in that Monte Carlo, polymorph S8
spins  peak of m's variance (K)  maximum of smoothed C (K)  its height (k_B a spin)
864    37.27                     160                        1.70
1536   110.11                    160                        1.58
3456   77.92                     172                        1.77
peak of m's variance for 8 sets of couplings drawn from the fit's errors, each cooled through half as many temperatures, 864 spins (K): 114.98, 40.9, 74.15, 116.22, 110.87, 74.44, 31.97, 92.45
their standard deviation (K): 32.76
m at the lowest temperature (2 K), from the smallest cell to the largest: 0.991, 0.984, 0.988
the largest cell's strongest wavevector at the 37 temperatures below the peak: 0 0 0 at 34; 0 0 0.5 at 3
its highest m there: 0.988
m stays large well above the peak of its variance, so that peak may lie below the temperature at which the order is lost
changes of that wavevector where m > 0.7: 33.72–36.19 K, [0.0, 0.0, 0.0] to [0.0, 0.0, 0.5]; 41.7–44.75 K, [0.0, 0.0, 0.5] to [0.0, 0.0, 0.0]

The lowest order after its own relaxation in r²SCAN+U+D4, polymorph S8
state         atoms  volume (Å³ an atom)  space group  E (eV)         gap (eV)  moments (μB)
lowest order  50     14.372               P1           -125674.43779  0.0       O +0.02,+0.06,+0.09,+0.14 Fe |m| 3.42 to 4.18 Pd +0.00,-0.23,-0.02,-0.64,-0.05,-0.75,-0.25,+0.08



Our DFT code, the lowest of the runs with spin–orbit coupling, polymorph S8. Fully relativistic potentials give this energy a zero of its own.
r²SCAN+U gives a shell that isn't half full too little orbital moment, in an f shell by several times, so its orbital and total moments here are unreliable
Magnetization: |M| = 6.5676 μB,  M = (+4.6521, +4.6356, +0.0422) μB
E sigma→0 (E₀):  -125599.133580 eV
--- Hubbard shell moments (per corrected site; Tr N in electrons; μ in μ_B) ---
  shell 0 (Fe): Tr N=5.5709  μ_S=(+3.0793, +3.0791, +0.0005)  μ_L=(+0.0059, +0.0066, -0.0015)  μ=(+3.0852, +3.0858, -0.0010)
  shell 1 (Fe): Tr N=6.1275  μ_S=(+2.7002, +2.7006, +0.0005)  μ_L=(+0.0286, +0.0448, -0.0024)  μ=(+2.7288, +2.7453, -0.0019)
  shell 2 (Fe): Tr N=5.5849  μ_S=(+3.0701, +3.0701, +0.0001)  μ_L=(+0.0090, +0.0105, +0.0014)  μ=(+3.0792, +3.0806, +0.0014)
  shell 3 (Fe): Tr N=5.5849  μ_S=(+3.0682, +3.0682, +0.0004)  μ_L=(+0.0064, +0.0081, -0.0012)  μ=(+3.0746, +3.0764, -0.0008)
  shell 4 (Fe): Tr N=5.4801  μ_S=(-3.1386, -3.1386, +0.0000)  μ_L=(-0.0048, -0.0046, -0.0001)  μ=(-3.1435, -3.1432, -0.0001)
  (the other shells' lines are left out)

On the structure relaxed in HSE06+D4, polymorph S8 (50 atoms, P1, 13.363 Å³ an atom). The gaps are between the points of a coarse k-mesh, and so are upper limits
method and order          E (eV)         gap (eV)  net moment (μB)  moments (μB)
HSE06+D4, lowest order    -125505.27698  0.0       8.44             O +0.07,+0.13,+0.12,+0.16 Fe |m| 3.54 to 4.11 Pd -0.00,+0.00,+0.00,-0.15,-0.02,+0.03,-0.00,+0.01
HSE06+D4, parallel spins  -125504.1832   0.0       48.44            O +0.07,+0.14,+0.12,+0.16 F |m| 0.04 to 0.17 Fe |m| 3.59 to 4.15 Pd -0.00,+0.01,+0.00,-0.14,-0.01,+0.04,+0.00,+0.02
runs in which some moments turned over or changed size, to under a third, and which so ended in another state than they started in: that relaxation

The lowest order's own cell after that relaxation, and its moments over 0.3 μB, polymorph S8. Some moments turned over or were lost in that relaxation, so this is no longer the lowest order
a =   5.3443   0.0243   0.0027  (Å; length 5.344)
b =   2.5882   4.6825  -0.0256  (Å; length 5.350)
c =   1.0618   1.9396  26.7554  (Å; length 26.847)
element  fractional position   moment (μB)
Fe       0.8108 0.9671 0.3816  +3.93
Fe       0.1424 0.4612 0.1004  +1.73
Fe       0.9730 0.0111 0.8918  +3.90
Fe       0.3184 0.4673 0.5958  +3.82
Fe       0.1393 0.3592 0.3113  -0.87
Fe       0.6218 0.7374 0.7452  +4.12
Fe       0.2881 0.3759 0.8195  -0.84
Fe       0.8060 0.0870 0.1703  -0.90
Fe       0.4772 0.7182 0.2410  +0.88
Fe       0.9648 0.1048 0.6692  -0.86

Our DFT code, HSE06+D4, polymorph S8: the lowest order once more, with slower mixing, since none of the final hybrid runs ended in it. It is on the structure that r²SCAN+U+D4 relaxed, at 500 eV and on a 3×3×1 k-mesh
It didn't reach self-consistency.

### Limits

An order is the lowest only among the collinear ones that were tried, and on the one state of the open shells that they started from. Any temperature is for classical spins with fitted couplings. For an open f shell that isn't half filled, those leave out the shell's large anisotropy, and the temperature is no prediction.

## Thermal expansion and heat capacity of polymorph S8

The phonons here are calculated in the learned interatomic potential that was used for the structure search.

A harmonic crystal doesn't expand. A real one does because its frequencies change with strain, so that straining it can lower the phonons' free energy at the cost of some elastic energy. Two routes are taken. The first expands to first order about the static structure, which gives every direction. The second finds the least of the free energy over several volumes, which also gives the bulk modulus against temperature, but it keeps the static shape of the cell at each volume. Neither includes the change of frequency that the phonons' own amplitudes bring.

### Polymorph S8

The structure (P1, 50 atoms) was taken from DFT and relaxed again in the learned potential, since phonons need a structure at rest in the forces that are used. Its volume went from 14.013 to 14.223 Å³ per atom, a change of 1.5%, and the furthest that an atom moved within the cell was 0.912 Å. The conventional cell is then a = 5.392, b = 5.420 and c = 27.739 Å, with α = 86.2°, β = 88.0° and γ = 61.6°.

The force constants come from moving each of the 50 atoms of the primitive cell by ±0.02 Å along three axes, in a supercell of 3050 atoms whose shortest repeat is 36.7 Å. On a mesh of 12×12×2 wave vectors, which avoids Γ, the frequencies reach 20.11 THz and average 8.49 THz. The lowest is 0.26 THz, so none is imaginary.

The mesh's modes are spread as follows, per atom of the crystal. Each mode is divided among the elements by their shares of its kinetic energy.

| Frequency (THz) | All | O | F | Fe | Pd |
| --- | --- | --- | --- | --- | --- |
| 0.00 to 0.67 | 0.0036 | 0.0001 | 0.0010 | 0.0009 | 0.0016 |
| 0.67 to 1.34 | 0.0285 | 0.0010 | 0.0090 | 0.0061 | 0.0124 |
| 1.34 to 2.01 | 0.0944 | 0.0033 | 0.0343 | 0.0217 | 0.0351 |
| 2.01 to 2.68 | 0.1356 | 0.0029 | 0.0665 | 0.0321 | 0.0340 |
| 2.68 to 3.35 | 0.1763 | 0.0020 | 0.0947 | 0.0296 | 0.0500 |
| 3.35 to 4.02 | 0.2188 | 0.0033 | 0.1011 | 0.0263 | 0.0881 |
| 4.02 to 4.69 | 0.1743 | 0.0022 | 0.1050 | 0.0243 | 0.0428 |
| 4.69 to 5.36 | 0.1801 | 0.0017 | 0.1072 | 0.0288 | 0.0424 |
| 5.36 to 6.03 | 0.1963 | 0.0015 | 0.1270 | 0.0378 | 0.0299 |
| 6.03 to 6.70 | 0.2138 | 0.0017 | 0.1346 | 0.0431 | 0.0345 |
| 6.70 to 7.37 | 0.1749 | 0.0015 | 0.1080 | 0.0257 | 0.0396 |
| 7.37 to 8.04 | 0.1311 | 0.0015 | 0.0799 | 0.0226 | 0.0271 |
| 8.04 to 8.71 | 0.1206 | 0.0012 | 0.0790 | 0.0309 | 0.0094 |
| 8.71 to 9.38 | 0.0535 | 0.0006 | 0.0292 | 0.0212 | 0.0025 |
| 9.38 to 10.05 | 0.0639 | 0.0007 | 0.0308 | 0.0310 | 0.0014 |
| 10.05 to 10.72 | 0.0775 | 0.0006 | 0.0346 | 0.0412 | 0.0010 |
| 10.72 to 11.39 | 0.0831 | 0.0005 | 0.0279 | 0.0538 | 0.0009 |
| 11.39 to 12.06 | 0.0615 | 0.0003 | 0.0156 | 0.0453 | 0.0002 |
| 12.06 to 12.73 | 0.0325 | 0.0007 | 0.0207 | 0.0110 | 0.0001 |
| 12.73 to 13.41 | 0.0629 | 0.0225 | 0.0351 | 0.0032 | 0.0022 |
| 13.41 to 14.08 | 0.1011 | 0.0322 | 0.0573 | 0.0086 | 0.0029 |
| 14.08 to 14.75 | 0.1168 | 0.0239 | 0.0777 | 0.0104 | 0.0049 |
| 14.75 to 15.42 | 0.1379 | 0.0438 | 0.0738 | 0.0098 | 0.0105 |
| 15.42 to 16.09 | 0.1549 | 0.0202 | 0.1129 | 0.0175 | 0.0043 |
| 16.09 to 16.76 | 0.0064 | 0.0005 | 0.0051 | 0.0007 | 0.0001 |
| 17.43 to 18.10 | 0.0356 | 0.0007 | 0.0302 | 0.0046 | 0.0000 |
| 18.10 to 18.77 | 0.0529 | 0.0022 | 0.0455 | 0.0051 | 0.0001 |
| 18.77 to 19.44 | 0.0732 | 0.0347 | 0.0329 | 0.0048 | 0.0008 |
| 19.44 to 20.11 | 0.0383 | 0.0320 | 0.0034 | 0.0017 | 0.0012 |

#### Heat capacity and entropy

With x = hν/kT, a mode adds k·x²eˣ/(eˣ − 1)² to the heat capacity, k[x/(eˣ − 1) − ln(1 − e⁻ˣ)] to the entropy, and hν/2 + kT ln(1 − e⁻ˣ) to the free energy. These are averaged over the mesh, and given per atom. The mean square frequency is 97.49 THz², which corresponds to a Debye temperature of (h/k)·√(5⟨ν²⟩/3) = 612 K.

| T (K) | Free energy (meV) | Energy (meV) | Entropy (k) | Cv (k) | Cv (J/(g K)) |
| --- | --- | --- | --- | --- | --- |
| 0 | 52.69 | 52.69 | 0.0000 | 0.0000 | 0.0000 |
| 30 | 52.64 | 52.84 | 0.0762 | 0.1948 | 0.0404 |
| 40 | 52.54 | 53.07 | 0.1528 | 0.3489 | 0.0723 |
| 50 | 52.37 | 53.44 | 0.2484 | 0.5152 | 0.1068 |
| 75 | 51.53 | 54.99 | 0.5348 | 0.9161 | 0.1899 |
| 100 | 50.05 | 57.34 | 0.8464 | 1.2557 | 0.2603 |
| 125 | 47.89 | 60.36 | 1.1577 | 1.5360 | 0.3184 |
| 150 | 45.07 | 63.93 | 1.4589 | 1.7673 | 0.3663 |
| 200 | 37.56 | 72.34 | 2.0181 | 2.1141 | 0.4382 |
| 250 | 27.77 | 81.98 | 2.5166 | 2.3473 | 0.4865 |
| 300 | 15.95 | 92.46 | 2.9594 | 2.5057 | 0.5194 |
| 350 | 2.33 | 103.50 | 3.3545 | 2.6158 | 0.5422 |
| 400 | −12.90 | 114.95 | 3.7092 | 2.6943 | 0.5584 |
| 450 | −29.58 | 126.69 | 4.0300 | 2.7518 | 0.5703 |
| 500 | −47.59 | 138.65 | 4.3223 | 2.7949 | 0.5793 |
| 600 | −87.11 | 163.00 | 4.8375 | 2.8537 | 0.5915 |
| 700 | −130.75 | 187.77 | 5.2803 | 2.8907 | 0.5991 |
| 800 | −177.96 | 212.79 | 5.6681 | 2.9154 | 0.6043 |
| 900 | −228.31 | 237.99 | 6.0125 | 2.9327 | 0.6078 |
| 1000 | −281.48 | 263.32 | 6.3222 | 2.9452 | 0.6104 |

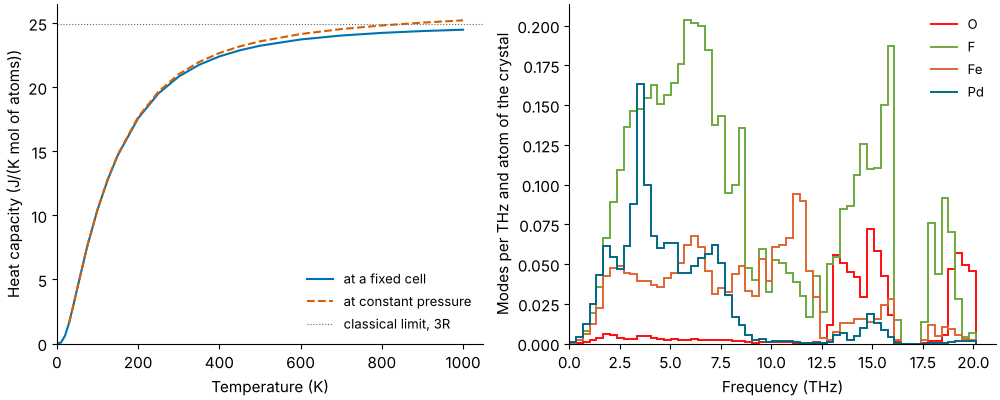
The lattice's heat capacity in S8 (left), and the density of the phonons from which it comes, divided among the elements by their shares of each mode's kinetic energy (right).

#### Stiffness

The cell was strained by ±0.6% in each of the six Voigt directions, with shears as engineering strains, and its atoms were relaxed each time. x, y and z are the Cartesian axes in which the conventional cell's unit vectors are a = (1.000, −0.001, −0.001), b = (0.477, 0.879, −0.010), c = (0.036, 0.067, 0.997). Stresses are in GPa, and positive in tension.

| Strain | xx | yy | zz | yz | xz | xy | Energy (meV/atom) | Largest shift (Å) |
| --- | --- | --- | --- | --- | --- | --- | --- | --- |
| +xx | 0.620 | 0.178 | 0.079 | −0.012 | −0.025 | 0.013 | 0.167 | 0.032 |
| −xx | −0.640 | −0.184 | −0.081 | 0.011 | 0.027 | −0.011 | 0.171 | 0.033 |
| +yy | 0.174 | 0.448 | 0.012 | 0.044 | 0.010 | 0.019 | 0.122 | 0.044 |
| −yy | −0.187 | −0.471 | −0.017 | −0.044 | −0.010 | −0.021 | 0.126 | 0.042 |
| +zz | 0.078 | 0.013 | 0.262 | −0.020 | −0.019 | 0.007 | 0.070 | 0.028 |
| −zz | −0.082 | −0.016 | −0.262 | 0.024 | 0.019 | −0.009 | 0.070 | 0.027 |
| +yz | −0.010 | 0.042 | −0.023 | 0.124 | 0.043 | −0.007 | 0.035 | 0.064 |
| −yz | 0.013 | −0.045 | 0.020 | −0.129 | −0.037 | 0.008 | 0.035 | 0.055 |
| +xz | −0.025 | 0.009 | −0.020 | 0.039 | 0.155 | −0.059 | 0.043 | 0.066 |
| −xz | 0.028 | −0.012 | 0.019 | −0.041 | −0.160 | 0.056 | 0.042 | 0.065 |
| +xy | 0.011 | 0.019 | 0.009 | −0.006 | −0.058 | 0.154 | 0.042 | 0.026 |
| −xy | −0.012 | −0.021 | −0.007 | 0.009 | 0.056 | −0.155 | 0.043 | 0.024 |

Each column of the stiffness is the difference between two such stresses over 0.012. So C₁₁ = (0.620 − (−0.640))/0.012 = 105.0 GPa. Making the matrix symmetric and giving it the relaxed structure's symmetry changes no entry by more than 0.1 GPa.

| C (GPa) | xx | yy | zz | yz | xz | xy |
| --- | --- | --- | --- | --- | --- | --- |
| xx | 105.0 | 30.1 | 13.3 | −1.9 | −4.4 | 2.0 |
| yy | 30.1 | 76.6 | 2.4 | 7.3 | 1.7 | 3.4 |
| zz | 13.3 | 2.4 | 43.7 | −3.6 | −3.2 | 1.3 |
| yz | −1.9 | 7.3 | −3.6 | 21.1 | 6.6 | −1.3 |
| xz | −4.4 | 1.7 | −3.2 | 6.6 | 26.3 | −9.5 |
| xy | 2.0 | 3.4 | 1.3 | −1.3 | −9.5 | 25.7 |

Its least eigenvalue is 14.0 GPa, so it resists every strain. Its inverse is the compliance S, and one over the sum of S's upper left nine entries is the static bulk modulus under even pressure, 27.7 GPa.

#### Grüneisen parameters

The force constants were calculated again in each of the twelve strained cells. A mode with eigenvector e and angular frequency ω then has γᵢ = −⟨e|∂D/∂εᵢ|e⟩/(2ω²) = −∂ln ω/∂εᵢ, where D is the dynamical matrix, and its volume parameter is the mean of γ along x, y and z. The optical modes at Γ are these. Modes within 0.005 THz share their mean. No separate long-range electric term is added to the phonons, so the splitting of longitudinal from transverse optical modes is missing at Γ and rough near it.

| Mode | THz | Mostly | γ xx | γ yy | γ zz | γ volume |
| --- | --- | --- | --- | --- | --- | --- |
| 4 | 0.58 | Pd 52% | −5.10 | 3.81 | 1.86 | 0.19 |
| 5 | 0.74 | Pd 62% | 1.07 | 1.93 | 1.23 | 1.41 |
| 6 | 0.85 | F 39% | 0.94 | 0.82 | 0.07 | 0.61 |
| 7 | 0.92 | Pd 56% | −0.33 | 1.49 | 1.18 | 0.78 |
| 8 | 1.05 | F 51% | −0.43 | 1.84 | −0.26 | 0.38 |
| 9 | 1.15 | F 39% | −0.85 | −0.02 | −0.89 | −0.58 |
| 10 | 1.36 | F 62% | −0.27 | 0.87 | −3.76 | −1.05 |
| 11 | 1.59 | F 39% | −0.46 | −0.06 | −0.18 | −0.23 |
| 12 | 1.79 | F 53% | −0.76 | 0.10 | −0.20 | −0.29 |
| 13 | 1.98 | F 71% | −0.10 | 3.04 | 4.21 | 2.39 |
| 14 | 2.10 | F 66% | 1.55 | 1.96 | 3.40 | 2.30 |
| 15 | 2.14 | F 66% | 0.44 | 2.69 | 3.29 | 2.14 |
| 16 | 2.22 | F 61% | −0.07 | 1.14 | 1.64 | 0.90 |
| 17 | 2.36 | F 63% | 0.34 | 0.54 | 0.53 | 0.47 |
| 18 | 2.59 | F 73% | 1.17 | 1.35 | 3.12 | 1.88 |
| 19 | 2.66 | F 81% | 0.82 | 2.85 | 4.02 | 2.57 |
| 20 | 2.78 | F 77% | 0.60 | 1.84 | 2.61 | 1.68 |
| 21 | 2.87 | F 84% | 1.39 | 1.68 | 1.83 | 1.63 |
| 22 | 2.95 | F 83% | 0.51 | 2.22 | 3.35 | 2.02 |
| 23 | 3.01 | F 81% | 1.00 | 1.40 | 2.78 | 1.73 |
| 24 | 3.11 | F 82% | −0.12 | 1.84 | 2.51 | 1.41 |
| 25 | 3.20 | F 77% | 2.33 | 4.05 | 3.47 | 3.28 |
| 26 | 3.37 | Pd 49% | 1.14 | 1.78 | 0.53 | 1.15 |
| 27 | 3.44 | Pd 69% | 0.23 | 0.93 | 0.00 | 0.39 |
| 28 | 3.48 | Pd 70% | 0.97 | 1.24 | 0.71 | 0.97 |
| 29 | 3.53 | F 49% | 0.94 | 1.27 | 1.36 | 1.19 |
| 30 | 3.58 | Pd 79% | 0.42 | 0.81 | 0.15 | 0.46 |
| 31 | 3.65 | F 47% | 0.37 | 1.33 | 0.89 | 0.86 |
| 32 | 3.71 | Pd 76% | 0.98 | 2.43 | 0.29 | 1.24 |
| 33 | 3.73 | F 64% | 1.43 | 2.67 | 1.56 | 1.89 |
| 34 | 3.79 | Pd 66% | 1.40 | 2.96 | 1.03 | 1.80 |
| 35 | 3.87 | F 56% | −0.13 | 0.69 | 0.75 | 0.44 |
| 36 | 3.90 | Pd 59% | 1.35 | 2.08 | 1.09 | 1.51 |
| 37 | 4.10 | Pd 49% | 0.27 | 0.71 | 0.11 | 0.36 |
| 38 | 4.16 | F 69% | 0.58 | 0.82 | 1.39 | 0.93 |
| 39 | 4.27 | F 51% | 0.24 | 1.28 | 0.77 | 0.76 |
| 40 | 4.40 | Pd 59% | 1.04 | 1.16 | 0.47 | 0.89 |
| 41 | 4.46 | F 69% | 0.05 | 0.73 | 1.32 | 0.70 |
| 42 | 4.58 | F 67% | 0.61 | 0.35 | 2.05 | 1.00 |
| 43 | 4.73 | F 89% | −0.98 | 0.41 | 0.64 | 0.02 |
| 44 | 4.92 | F 71% | 0.09 | 0.93 | 0.37 | 0.47 |
| 45 | 5.03 | Pd 50% | 1.20 | 1.09 | 0.62 | 0.97 |
| 46 | 5.09 | F 60% | 0.92 | 1.01 | 1.47 | 1.13 |
| 47 | 5.15 | F 82% | 0.52 | 0.80 | 2.17 | 1.16 |
| 48 | 5.17 | F 76% | 0.30 | 1.22 | 1.26 | 0.93 |
| 49 | 5.17 | F 46% | 1.09 | 1.25 | 1.15 | 1.16 |
| 50 | 5.19 | F 73% | 1.52 | 1.33 | 1.91 | 1.58 |
| 51 | 5.26 | F 59% | 0.39 | 1.18 | 0.96 | 0.85 |
| 52 | 5.51 | F 62% | 0.32 | 0.50 | 0.69 | 0.50 |
| 53 | 5.57 | F 83% | 0.58 | 0.79 | 0.55 | 0.64 |
| 54 | 5.63 | F 69% | 0.05 | 0.13 | 0.65 | 0.28 |
| 55 | 5.71 | F 69% | 0.70 | −0.14 | 0.28 | 0.28 |
| 56 | 5.77 | F 76% | 0.81 | 0.63 | 0.72 | 0.72 |
| 57 | 5.81 | F 73% | 0.76 | 0.42 | 0.88 | 0.69 |
| 58 | 5.99 | F 60% | 0.02 | −0.23 | 0.40 | 0.06 |
| 59 | 6.04 | F 61% | −0.05 | 0.03 | 0.57 | 0.18 |
| 60 | 6.15 | F 65% | 0.16 | 0.11 | 0.46 | 0.24 |
| 61 | 6.20 | F 65% | 0.64 | 0.45 | 0.53 | 0.54 |
| 62 | 6.25 | F 54% | 0.00 | 0.04 | −0.13 | −0.03 |
| 63 | 6.33 | F 55% | 0.33 | −0.21 | 0.36 | 0.16 |
| 64 | 6.41 | F 57% | 0.24 | 0.00 | 0.28 | 0.18 |
| 65 | 6.44 | F 59% | 0.29 | −0.03 | 0.23 | 0.16 |
| 66 | 6.46 | F 60% | 0.41 | 0.05 | 0.18 | 0.21 |
| 67 | 6.64 | F 51% | 0.10 | 0.26 | 0.09 | 0.15 |
| 68 | 6.78 | F 58% | 0.06 | 0.05 | 0.05 | 0.05 |
| 69 | 6.86 | F 74% | −0.09 | 0.26 | 0.42 | 0.20 |
| 70 | 6.92 | F 78% | 0.38 | 0.65 | 0.30 | 0.44 |
| 71 | 7.00 | F 77% | 1.04 | 0.07 | 0.30 | 0.47 |
| 72 | 7.06 | F 60% | 0.09 | 0.40 | 0.62 | 0.37 |
| 73 | 7.17 | F 80% | 0.14 | 0.56 | 0.59 | 0.43 |
| 74 | 7.20 | F 71% | 0.30 | 0.43 | 0.49 | 0.41 |
| 75 | 7.28 | F 57% | 0.89 | 0.77 | 0.27 | 0.64 |
| 76 | 7.45 | Pd 47% | 1.11 | 1.88 | 0.26 | 1.08 |
| 77 | 7.50 | Pd 80% | 2.08 | 2.36 | 0.19 | 1.54 |
| 78 | 7.55 | Pd 67% | 2.12 | 1.57 | 0.19 | 1.29 |
| 79 | 7.75 | Pd 70% | 2.11 | 1.64 | 0.23 | 1.33 |
| 80 | 7.81 | F 47% | 1.30 | 1.14 | 0.35 | 0.93 |
| 81 | 7.82 | F 66% | 0.86 | 0.69 | 0.47 | 0.67 |
| 82 | 7.90 | F 56% | 0.86 | 1.11 | 0.57 | 0.85 |
| 83 | 7.97 | F 71% | 0.64 | 0.68 | 0.56 | 0.63 |
| 84 | 8.16 | F 46% | 1.57 | 1.52 | 1.02 | 1.37 |
| 85 | 8.38 | F 79% | 1.65 | 0.83 | 1.18 | 1.22 |
| 86 | 8.41 | F 65% | 1.47 | 1.30 | 1.10 | 1.29 |
| 87 | 8.44 | F 52% | 1.41 | 1.13 | 0.79 | 1.11 |
| 88 | 8.50 | F 55% | 1.54 | 0.94 | 0.75 | 1.08 |
| 89 | 8.59 | F 92% | 1.13 | 1.17 | 1.27 | 1.19 |
| 90 | 8.60 | F 53% | 1.13 | 1.17 | 1.27 | 1.19 |
| 91 | 8.69 | F 87% | 1.07 | 1.39 | 1.28 | 1.25 |
| 92 | 8.78 | F 74% | 1.19 | 1.10 | 1.15 | 1.15 |
| 93 | 8.99 | F 55% | 0.94 | 1.18 | 0.85 | 0.99 |
| 94 | 9.11 | F 50% | 1.33 | 0.51 | 1.03 | 0.96 |
| 95 | 9.20 | F 50% | 1.28 | 0.53 | 0.67 | 0.83 |
| 96 | 9.32 | Fe 63% | 0.25 | 1.26 | 0.41 | 0.64 |
| 97 | 9.45 | Fe 55% | 1.12 | 0.74 | 0.66 | 0.84 |
| 98 | 9.58 | Fe 54% | 1.08 | 0.47 | 0.63 | 0.72 |
| 99 | 9.63 | F 47% | 1.14 | 0.55 | 0.55 | 0.75 |
| 100 | 10.04 | F 53% | 1.15 | 0.32 | 0.88 | 0.78 |
| 101 | 10.21 | F 53% | 0.77 | 1.01 | 0.86 | 0.88 |
| 102 | 10.28 | F 51% | 0.91 | 0.81 | 0.74 | 0.82 |
| 103 | 10.48 | Fe 55% | 1.13 | 0.44 | 0.75 | 0.77 |
| 104 | 10.56 | Fe 74% | 0.57 | 1.08 | 0.09 | 0.58 |
| 105 | 10.60 | Fe 76% | 0.56 | 1.28 | 0.16 | 0.67 |
| 106 | 10.81 | Fe 50% | 1.28 | 0.29 | 0.85 | 0.81 |
| 107 | 10.91 | Fe 78% | 0.72 | 0.50 | 0.79 | 0.67 |
| 108 | 11.00 | Fe 76% | 1.04 | 0.39 | 0.84 | 0.76 |
| 109 | 11.09 | Fe 82% | 0.81 | 0.70 | 0.93 | 0.81 |
| 110 | 11.15 | Fe 68% | 1.24 | 0.15 | 0.82 | 0.74 |
| 111 | 12.42 | F 90% | −0.82 | −0.67 | 1.13 | −0.12 |
| 112 | 12.95 | O 57% | −0.07 | −0.57 | 0.63 | −0.01 |
| 113 | 13.06 | F 55% | −0.02 | −0.19 | 0.48 | 0.09 |
| 114 | 13.15 | O 69% | −0.07 | −0.17 | 0.28 | 0.01 |
| 115 | 13.21 | F 74% | 0.49 | 0.06 | 0.06 | 0.20 |
| 116 | 13.37 | F 84% | 0.23 | 0.31 | 0.12 | 0.22 |
| 117 | 13.47 | O 90% | −0.18 | −0.52 | 0.45 | −0.08 |
| 118 | 13.53 | F 78% | 0.67 | 0.17 | 0.21 | 0.35 |
| 119 | 13.74 | O 50% | 0.22 | 0.15 | 0.27 | 0.22 |
| 120 | 13.78 | F 61% | 0.27 | 0.38 | 0.12 | 0.26 |
| 121 | 13.94 | F 77% | 0.60 | 0.07 | 0.13 | 0.27 |
| 122 | 14.22 | F 81% | 0.50 | 0.16 | 0.19 | 0.28 |
| 123 | 14.50 | F 81% | 0.47 | 0.29 | 0.23 | 0.33 |
| 124 | 14.51 | F 84% | 0.23 | 0.24 | −0.12 | 0.12 |
| 125 | 14.61 | F 77% | 0.33 | 0.17 | 0.07 | 0.19 |
| 126 | 14.78 | F 81% | 0.34 | 0.14 | 0.22 | 0.23 |
| 127 | 14.88 | F 75% | 0.32 | 0.09 | 0.24 | 0.22 |
| 128 | 15.03 | O 43% | 0.10 | −0.17 | 0.31 | 0.08 |
| 129 | 15.14 | F 63% | 0.10 | −0.02 | 0.24 | 0.11 |
| 130 | 15.21 | O 67% | −0.01 | −0.42 | 0.35 | −0.03 |
| 131 | 15.33 | F 69% | 0.43 | −0.02 | 0.35 | 0.25 |
| 132 | 15.35 | F 70% | 0.14 | 0.05 | 0.20 | 0.13 |
| 133 | 15.55 | O 62% | −0.17 | −0.22 | 0.37 | −0.01 |
| 134 | 15.64 | F 77% | 0.35 | 0.42 | −0.16 | 0.20 |
| 135 | 15.71 | F 80% | 0.13 | 0.35 | −0.06 | 0.14 |
| 136 | 15.75 | F 80% | 0.45 | −0.14 | 0.13 | 0.15 |
| 137 | 15.90 | F 78% | 0.38 | 0.13 | 0.06 | 0.19 |
| 138 | 15.93 | F 84% | 0.46 | 0.11 | 0.06 | 0.21 |
| 139 | 15.98 | O 53% | 0.28 | −0.09 | 0.31 | 0.17 |
| 140 | 16.06 | F 72% | 0.78 | −0.18 | 0.23 | 0.28 |
| 141 | 17.64 | F 80% | 0.43 | 0.20 | −0.48 | 0.05 |
| 142 | 17.85 | F 82% | 0.46 | 0.09 | −0.31 | 0.08 |
| 143 | 18.66 | F 78% | 0.30 | 0.11 | −0.38 | 0.01 |
| 144 | 18.83 | F 78% | 0.33 | −0.02 | −0.21 | 0.03 |
| 145 | 18.93 | F 51% | 0.23 | −0.04 | −0.07 | 0.04 |
| 146 | 19.01 | F 51% | 0.20 | −0.09 | 0.05 | 0.05 |
| 147 | 19.08 | O 53% | 0.35 | −0.08 | 0.12 | 0.13 |
| 148 | 19.35 | F 87% | 0.45 | 0.00 | −0.03 | 0.14 |
| 149 | 19.74 | O 88% | 0.32 | −0.06 | 0.27 | 0.18 |
| 150 | 20.11 | O 86% | 0.51 | 0.11 | 0.41 | 0.34 |

Over the whole mesh, with the branches numbered by frequency at each wave vector:

| Branch | Range (THz) | Mean γ | Its standard deviation | Heat capacity at 300 K (k) | Mostly |
| --- | --- | --- | --- | --- | --- |
| 1 | 0.26 to 1.84 | −0.56 | 0.67 | 0.996 | Pd 42% |
| 2 | 0.30 to 1.94 | 0.08 | 0.54 | 0.995 | Pd 51% |
| 3 | 0.44 to 2.04 | 0.21 | 0.48 | 0.994 | Pd 46% |
| 4 | 0.56 to 2.19 | 0.22 | 0.40 | 0.994 | Pd 47% |
| 5 | 0.68 to 2.31 | 0.25 | 0.43 | 0.993 | F 38% |
| 6 | 0.78 to 2.38 | 0.38 | 0.40 | 0.992 | F 38% |
| 7 | 0.92 to 2.46 | 0.54 | 0.37 | 0.991 | F 39% |
| 8 | 1.12 to 2.55 | 0.51 | 0.44 | 0.990 | F 42% |
| 9 | 1.22 to 2.65 | 0.53 | 0.46 | 0.990 | F 48% |
| 10 | 1.40 to 2.74 | 0.37 | 0.42 | 0.989 | F 51% |
| 11 | 1.56 to 2.83 | 0.41 | 0.34 | 0.988 | F 51% |
| 12 | 1.81 to 2.88 | 0.51 | 0.40 | 0.987 | F 50% |
| 13 | 1.98 to 2.93 | 0.70 | 0.51 | 0.986 | F 53% |
| 14 | 2.10 to 3.00 | 0.83 | 0.44 | 0.985 | F 54% |
| 15 | 2.16 to 3.08 | 0.78 | 0.38 | 0.984 | F 55% |
| 16 | 2.22 to 3.15 | 0.98 | 0.55 | 0.983 | F 57% |
| 17 | 2.39 to 3.19 | 0.85 | 0.39 | 0.982 | F 57% |
| 18 | 2.56 to 3.24 | 0.90 | 0.44 | 0.981 | F 55% |
| 19 | 2.68 to 3.32 | 1.05 | 0.57 | 0.980 | F 54% |
| 20 | 2.78 to 3.39 | 1.01 | 0.48 | 0.979 | F 55% |
| 21 | 2.88 to 3.44 | 0.93 | 0.40 | 0.978 | F 55% |
| 22 | 2.98 to 3.49 | 0.88 | 0.33 | 0.977 | F 52% |
| 23 | 3.03 to 3.54 | 0.77 | 0.37 | 0.976 | F 48% |
| 24 | 3.14 to 3.58 | 0.78 | 0.36 | 0.975 | F 45% |
| 25 | 3.22 to 3.64 | 0.76 | 0.43 | 0.974 | F 44% |
| 26 | 3.35 to 3.69 | 0.63 | 0.27 | 0.974 | Pd 48% |
| 27 | 3.44 to 3.74 | 0.59 | 0.23 | 0.973 | Pd 48% |
| 28 | 3.48 to 3.81 | 0.63 | 0.28 | 0.972 | F 45% |
| 29 | 3.51 to 3.94 | 0.71 | 0.27 | 0.971 | F 49% |
| 30 | 3.58 to 3.98 | 0.74 | 0.25 | 0.970 | F 50% |
| 31 | 3.64 to 4.04 | 0.75 | 0.24 | 0.969 | F 53% |
| 32 | 3.70 to 4.11 | 0.74 | 0.27 | 0.968 | F 56% |
| 33 | 3.73 to 4.18 | 0.81 | 0.30 | 0.967 | F 58% |
| 34 | 3.79 to 4.29 | 0.80 | 0.29 | 0.965 | F 57% |
| 35 | 3.86 to 4.37 | 0.75 | 0.23 | 0.964 | F 58% |
| 36 | 3.90 to 4.43 | 0.71 | 0.21 | 0.963 | F 59% |
| 37 | 4.06 to 4.50 | 0.65 | 0.21 | 0.962 | F 61% |
| 38 | 4.17 to 4.55 | 0.66 | 0.23 | 0.960 | F 61% |
| 39 | 4.22 to 4.65 | 0.69 | 0.26 | 0.959 | F 57% |
| 40 | 4.34 to 4.70 | 0.70 | 0.24 | 0.958 | F 53% |
| 41 | 4.45 to 4.76 | 0.65 | 0.22 | 0.956 | F 61% |
| 42 | 4.57 to 4.85 | 0.68 | 0.24 | 0.954 | F 62% |
| 43 | 4.64 to 4.91 | 0.63 | 0.22 | 0.953 | F 63% |
| 44 | 4.74 to 4.96 | 0.64 | 0.21 | 0.951 | F 59% |
| 45 | 4.81 to 5.04 | 0.66 | 0.28 | 0.950 | F 59% |
| 46 | 4.88 to 5.18 | 0.67 | 0.26 | 0.948 | F 58% |
| 47 | 4.97 to 5.22 | 0.69 | 0.29 | 0.947 | F 59% |
| 48 | 5.04 to 5.29 | 0.77 | 0.23 | 0.946 | F 58% |
| 49 | 5.11 to 5.34 | 0.71 | 0.21 | 0.944 | F 59% |
| 50 | 5.17 to 5.42 | 0.71 | 0.22 | 0.943 | F 63% |
| 51 | 5.23 to 5.44 | 0.64 | 0.20 | 0.941 | F 63% |
| 52 | 5.30 to 5.56 | 0.60 | 0.20 | 0.939 | F 62% |
| 53 | 5.35 to 5.63 | 0.56 | 0.23 | 0.938 | F 65% |
| 54 | 5.44 to 5.67 | 0.56 | 0.27 | 0.936 | F 66% |
| 55 | 5.52 to 5.79 | 0.54 | 0.25 | 0.935 | F 65% |
| 56 | 5.61 to 5.82 | 0.52 | 0.26 | 0.933 | F 65% |
| 57 | 5.68 to 5.89 | 0.56 | 0.22 | 0.932 | F 66% |
| 58 | 5.72 to 5.97 | 0.56 | 0.21 | 0.930 | F 66% |
| 59 | 5.82 to 6.06 | 0.59 | 0.21 | 0.928 | F 64% |
| 60 | 5.90 to 6.14 | 0.58 | 0.23 | 0.927 | F 64% |
| 61 | 5.94 to 6.22 | 0.60 | 0.24 | 0.926 | F 63% |
| 62 | 5.98 to 6.26 | 0.61 | 0.24 | 0.924 | F 64% |
| 63 | 6.03 to 6.32 | 0.61 | 0.25 | 0.922 | F 63% |
| 64 | 6.10 to 6.41 | 0.61 | 0.26 | 0.921 | F 63% |
| 65 | 6.17 to 6.46 | 0.58 | 0.25 | 0.920 | F 61% |
| 66 | 6.21 to 6.59 | 0.63 | 0.25 | 0.918 | F 61% |
| 67 | 6.27 to 6.66 | 0.63 | 0.23 | 0.916 | F 61% |
| 68 | 6.33 to 6.77 | 0.67 | 0.23 | 0.915 | F 61% |
| 69 | 6.38 to 6.83 | 0.64 | 0.23 | 0.913 | F 63% |
| 70 | 6.44 to 6.98 | 0.66 | 0.19 | 0.912 | F 65% |
| 71 | 6.50 to 7.03 | 0.70 | 0.17 | 0.910 | F 65% |
| 72 | 6.55 to 7.14 | 0.65 | 0.17 | 0.908 | F 67% |
| 73 | 6.62 to 7.18 | 0.67 | 0.18 | 0.906 | F 66% |
| 74 | 6.66 to 7.24 | 0.72 | 0.20 | 0.905 | F 63% |
| 75 | 6.72 to 7.35 | 0.89 | 0.24 | 0.903 | F 54% |
| 76 | 6.76 to 7.44 | 0.90 | 0.24 | 0.901 | F 52% |
| 77 | 6.83 to 7.50 | 0.92 | 0.26 | 0.899 | F 52% |
| 78 | 6.92 to 7.54 | 0.89 | 0.24 | 0.897 | F 54% |
| 79 | 6.98 to 7.74 | 0.81 | 0.23 | 0.895 | F 64% |
| 80 | 7.02 to 7.80 | 0.76 | 0.15 | 0.893 | F 73% |
| 81 | 7.10 to 7.83 | 0.87 | 0.16 | 0.890 | F 67% |
| 82 | 7.17 to 7.89 | 0.90 | 0.14 | 0.888 | F 68% |
| 83 | 7.28 to 8.00 | 0.93 | 0.15 | 0.886 | F 68% |
| 84 | 7.39 to 8.21 | 0.99 | 0.12 | 0.884 | F 60% |
| 85 | 7.52 to 8.32 | 1.03 | 0.10 | 0.881 | F 58% |
| 86 | 7.62 to 8.40 | 0.99 | 0.10 | 0.877 | F 56% |
| 87 | 7.77 to 8.43 | 1.01 | 0.11 | 0.872 | F 63% |
| 88 | 7.87 to 8.50 | 1.05 | 0.14 | 0.869 | F 64% |
| 89 | 8.16 to 8.58 | 1.07 | 0.10 | 0.865 | F 63% |
| 90 | 8.23 to 8.62 | 1.11 | 0.08 | 0.861 | F 73% |
| 91 | 8.34 to 8.70 | 1.13 | 0.11 | 0.859 | F 72% |
| 92 | 8.43 to 8.78 | 1.11 | 0.10 | 0.856 | F 66% |
| 93 | 8.52 to 8.99 | 1.02 | 0.08 | 0.852 | F 58% |
| 94 | 8.70 to 9.28 | 0.99 | 0.09 | 0.845 | F 52% |
| 95 | 8.96 to 9.42 | 0.95 | 0.09 | 0.837 | F 57% |
| 96 | 9.27 to 9.58 | 0.84 | 0.06 | 0.829 | F 50% |
| 97 | 9.46 to 9.80 | 0.80 | 0.07 | 0.824 | F 52% |
| 98 | 9.59 to 10.21 | 0.82 | 0.05 | 0.814 | Fe 54% |
| 99 | 9.63 to 10.29 | 0.80 | 0.05 | 0.809 | Fe 53% |
| 100 | 10.01 to 10.47 | 0.81 | 0.07 | 0.802 | Fe 53% |
| 101 | 10.14 to 10.73 | 0.81 | 0.05 | 0.796 | Fe 54% |
| 102 | 10.28 to 10.85 | 0.81 | 0.04 | 0.791 | Fe 52% |
| 103 | 10.47 to 11.03 | 0.81 | 0.07 | 0.784 | Fe 53% |
| 104 | 10.57 to 11.30 | 0.71 | 0.11 | 0.777 | Fe 61% |
| 105 | 10.62 to 11.66 | 0.71 | 0.08 | 0.771 | Fe 72% |
| 106 | 10.81 to 11.73 | 0.76 | 0.06 | 0.767 | Fe 69% |
| 107 | 10.92 to 11.83 | 0.74 | 0.07 | 0.762 | Fe 75% |
| 108 | 11.02 to 11.91 | 0.81 | 0.06 | 0.758 | Fe 75% |
| 109 | 11.10 to 12.27 | 0.72 | 0.15 | 0.749 | Fe 70% |
| 110 | 11.16 to 12.31 | 0.75 | 0.19 | 0.746 | Fe 68% |
| 111 | 12.28 to 12.47 | 0.01 | 0.24 | 0.728 | F 80% |
| 112 | 12.91 to 13.05 | 0.12 | 0.03 | 0.707 | F 82% |
| 113 | 13.04 to 13.36 | −0.04 | 0.11 | 0.698 | O 64% |
| 114 | 13.16 to 13.54 | 0.14 | 0.11 | 0.693 | F 57% |
| 115 | 13.21 to 13.66 | 0.27 | 0.10 | 0.689 | F 71% |
| 116 | 13.36 to 13.74 | 0.10 | 0.12 | 0.685 | O 46% |
| 117 | 13.47 to 13.98 | 0.17 | 0.20 | 0.677 | F 55% |
| 118 | 13.54 to 14.05 | 0.22 | 0.12 | 0.674 | F 71% |
| 119 | 13.66 to 14.14 | 0.12 | 0.15 | 0.671 | F 54% |
| 120 | 13.78 to 14.24 | 0.16 | 0.08 | 0.666 | F 51% |
| 121 | 13.95 to 14.38 | 0.23 | 0.10 | 0.661 | F 67% |
| 122 | 14.11 to 14.46 | 0.26 | 0.10 | 0.657 | F 67% |
| 123 | 14.33 to 14.58 | 0.20 | 0.10 | 0.652 | F 65% |
| 124 | 14.46 to 14.70 | 0.22 | 0.07 | 0.648 | F 73% |
| 125 | 14.54 to 14.78 | 0.20 | 0.06 | 0.644 | F 68% |
| 126 | 14.64 to 14.88 | 0.18 | 0.04 | 0.640 | F 64% |
| 127 | 14.77 to 14.98 | 0.16 | 0.07 | 0.637 | F 51% |
| 128 | 14.86 to 15.09 | 0.14 | 0.09 | 0.633 | F 45% |
| 129 | 14.96 to 15.15 | 0.15 | 0.15 | 0.630 | O 42% |
| 130 | 15.11 to 15.25 | 0.19 | 0.07 | 0.625 | F 62% |
| 131 | 15.19 to 15.41 | 0.11 | 0.06 | 0.621 | F 63% |
| 132 | 15.27 to 15.47 | 0.09 | 0.05 | 0.618 | F 44% |
| 133 | 15.36 to 15.57 | 0.11 | 0.06 | 0.615 | F 52% |
| 134 | 15.44 to 15.64 | 0.16 | 0.09 | 0.612 | F 70% |
| 135 | 15.49 to 15.76 | 0.10 | 0.04 | 0.609 | F 75% |
| 136 | 15.57 to 15.79 | 0.13 | 0.05 | 0.605 | F 76% |
| 137 | 15.76 to 15.90 | 0.17 | 0.03 | 0.602 | F 80% |
| 138 | 15.81 to 15.93 | 0.19 | 0.03 | 0.600 | F 82% |
| 139 | 15.86 to 15.98 | 0.21 | 0.03 | 0.597 | F 79% |
| 140 | 16.00 to 16.14 | 0.28 | 0.04 | 0.593 | F 76% |
| 141 | 17.64 to 18.07 | −0.02 | 0.04 | 0.528 | F 85% |
| 142 | 17.85 to 18.23 | 0.01 | 0.06 | 0.521 | F 86% |
| 143 | 18.12 to 18.66 | −0.02 | 0.04 | 0.507 | F 86% |
| 144 | 18.33 to 18.82 | 0.00 | 0.03 | 0.502 | F 84% |
| 145 | 18.39 to 18.95 | −0.04 | 0.03 | 0.497 | F 83% |
| 146 | 18.75 to 19.06 | 0.14 | 0.03 | 0.490 | F 56% |
| 147 | 19.08 to 19.13 | 0.16 | 0.02 | 0.484 | O 65% |
| 148 | 19.23 to 19.35 | 0.17 | 0.02 | 0.479 | O 59% |
| 149 | 19.40 to 19.74 | 0.17 | 0.00 | 0.469 | O 86% |
| 150 | 19.74 to 20.11 | 0.39 | 0.03 | 0.457 | O 81% |

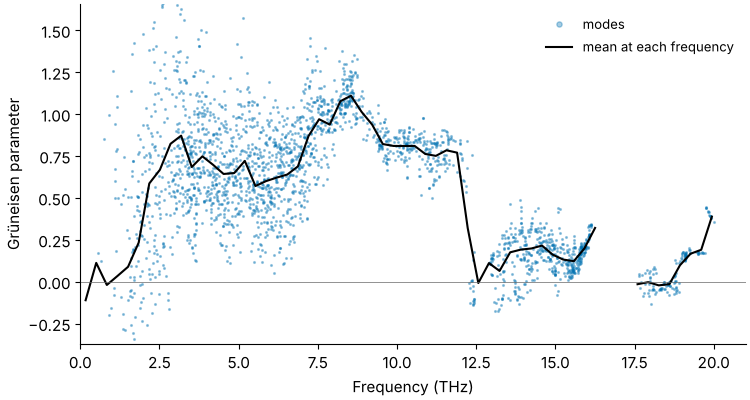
The volume Grüneisen parameters of 2,500 modes of S8 picked at random from the mesh, of which 32 lie outside the plot. A positive one softens as the crystal swells. Modes with a negative one hold 5.5% of the heat capacity at 300 K.

#### Expansion to first order

Warming at a fixed cell builds up a thermal pressure, positive in compression, whose slope with temperature is Σ c·γᵢ/V over the modes, where c is a mode's heat capacity. Letting the cell yield turns that into α = S·Σ c·γ/V. At 300 K, Cv = 2.5057 k per atom and V = 14.223 Å³ per atom, so Cv/V = 2.4324 MPa/K.

| Direction | γ, weighted by heat capacity | Thermal pressure's slope (MPa/K) | α (10⁻⁶/K) |
| --- | --- | --- | --- |
| xx | 0.622 | 1.512 | 5.72 |
| yy | 0.701 | 1.706 | 20.00 |
| zz | 0.477 | 1.161 | 23.52 |
| yz | −0.023 | −0.055 | −5.72 |
| xz | −0.010 | −0.024 | 1.48 |
| xy | −0.005 | −0.012 | −4.44 |

The first three add up to a volume coefficient of 49.2×10⁻⁶/K, and the shears are engineering strains. The tensor's principal values are 5.4, 18.6, 25.3×10⁻⁶/K. Zero-point motion alone swells the static cell by 0.90% in volume. The heat capacity at constant pressure adds T·V·α·C·α, which is 0.0218 k per atom at 300 K.

| T (K) | γ = αBV/Cv | α along a (10⁻⁶/K) | along b | along c | α volume | Volume over the static one (%) | Cp (J/(K mol of atoms)) |
| --- | --- | --- | --- | --- | --- | --- | --- |
| 30 | 0.424 | −0.18 | 1.97 | 0.44 | 2.89 | 0.904 | 1.620 |
| 40 | 0.509 | −0.11 | 3.17 | 1.72 | 6.22 | 0.908 | 2.901 |
| 50 | 0.552 | 0.09 | 4.39 | 3.30 | 9.96 | 0.916 | 4.286 |
| 75 | 0.599 | 0.94 | 7.21 | 7.54 | 19.24 | 0.953 | 7.625 |
| 100 | 0.615 | 1.88 | 9.42 | 11.38 | 27.04 | 1.011 | 10.460 |
| 125 | 0.615 | 2.73 | 11.04 | 14.47 | 33.07 | 1.087 | 12.806 |
| 150 | 0.607 | 3.44 | 12.20 | 16.84 | 37.60 | 1.175 | 14.749 |
| 200 | 0.588 | 4.51 | 13.65 | 20.04 | 43.56 | 1.380 | 17.673 |
| 250 | 0.572 | 5.23 | 14.45 | 21.95 | 47.06 | 1.607 | 19.655 |
| 300 | 0.561 | 5.72 | 14.93 | 23.14 | 49.24 | 1.848 | 21.015 |
| 350 | 0.553 | 6.06 | 15.24 | 23.93 | 50.66 | 2.098 | 21.972 |
| 400 | 0.547 | 6.31 | 15.45 | 24.47 | 51.64 | 2.354 | 22.666 |
| 450 | 0.543 | 6.48 | 15.59 | 24.85 | 52.33 | 2.614 | 23.184 |
| 500 | 0.540 | 6.62 | 15.70 | 25.14 | 52.84 | 2.877 | 23.583 |
| 600 | 0.535 | 6.80 | 15.84 | 25.52 | 53.52 | 3.409 | 24.151 |
| 700 | 0.533 | 6.92 | 15.93 | 25.75 | 53.94 | 3.947 | 24.537 |
| 800 | 0.531 | 6.99 | 15.98 | 25.91 | 54.22 | 4.487 | 24.820 |
| 900 | 0.530 | 7.05 | 16.02 | 26.01 | 54.41 | 5.031 | 25.040 |
| 1000 | 0.529 | 7.08 | 16.05 | 26.09 | 54.55 | 5.575 | 25.221 |

Under 30 K the mesh is too coarse for the few modes that count.

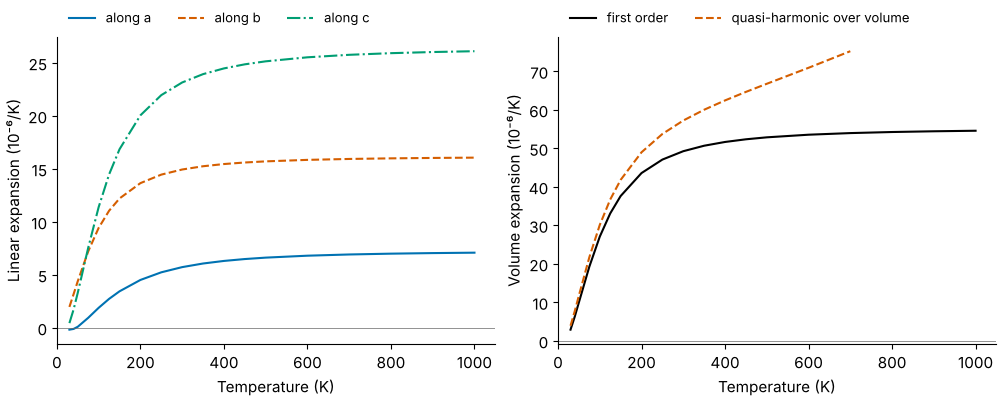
The coefficients of thermal expansion of S8, along the conventional cell's axes to first order (left) and of its volume (right). The quasi-harmonic curve ends where its least free energy leaves the volumes in the fit, or at 1,000 K.

#### The quasi-harmonic approximation over volume

At each of these volumes the cell's shape and the atoms were relaxed in the static potential, and the phonons were calculated again. Energies are in meV per atom, the static one being measured from the static minimum.

| Change (%) | Volume (Å³/atom) | Static energy | Static pressure (GPa) | Lowest mode (THz) | Mean (THz) | Phonons' free energy at 0 K | 300 K | 600 K | 900 K | In the fit |
| --- | --- | --- | --- | --- | --- | --- | --- | --- | --- | --- |
| −3.5 | 13.725 | 1.60 | 1.061 | 0.25 | 8.623 | 53.49 | 17.55 | −84.16 | −223.97 | yes |
| −2.0 | 13.938 | 0.51 | 0.582 | 0.26 | 8.566 | 53.14 | 16.86 | −85.44 | −225.85 | yes |
| −1.0 | 14.081 | 0.12 | 0.284 | 0.26 | 8.530 | 52.91 | 16.40 | −86.27 | −227.08 | yes |
| 0.0 | 14.223 | 0.00 | 0.000 | 0.26 | 8.494 | 52.69 | 15.95 | −87.11 | −228.31 | yes |
| 1.0 | 14.365 | 0.12 | −0.271 | 0.26 | 8.458 | 52.47 | 15.49 | −87.96 | −229.56 | yes |
| 2.0 | 14.507 | 0.48 | −0.529 | 0.26 | 8.422 | 52.25 | 15.02 | −88.82 | −230.84 | yes |
| 3.5 | 14.721 | 1.43 | −0.896 | 0.27 | 8.369 | 51.92 | 14.31 | −90.14 | −232.79 | yes |
| 5.0 | 14.934 | 2.86 | −1.250 | 0.26 | 8.315 | 51.58 | 13.56 | −91.54 | −234.86 | yes |
| 7.0 | 15.218 | 5.56 | −1.888 | 0.28 | 8.229 | 51.05 | 12.53 | −93.40 | −237.58 | no |
| 9.5 | 15.574 | 11.77 | −3.723 | 0.30 | 8.038 | 49.86 | 11.66 | −94.48 | −239.01 | no |

Modes that are imaginary or under 0.1 THz are left out of the sums, and take their entropy with them. So the fit uses the longest run of volumes round the static one in which a real lowest mode keeps a third of its frequency, the share that is left out changes by under 0.05%, the cell relaxed, and the results lie on smooth curves.

The static energy is fitted by a third-order Birch–Murnaghan curve, which gives the calculated pressures within 0.01 GPa, and the phonons' free energy by a parabola, which misses it at 300 K by at most 0.013 meV per atom. Their sum F is least at the equilibrium volume. There B = V·∂²F/∂V², α = (∂s/∂V)/B with s the entropy, and Cp = Cv + T·V·B·α².

| T (K) | Volume (Å³/atom) | B (GPa) | α volume (10⁻⁶/K) | The same to first order | Cp (J/(K mol of atoms)) |
| --- | --- | --- | --- | --- | --- |
| 0 | 14.3546 | 27.0 | 0.0 | 0.0 | 0.000 |
| 50 | 14.3573 | 26.9 | 11.7 | 10.0 | 4.329 |
| 75 | 14.3633 | 26.8 | 21.7 | 19.2 | 7.687 |
| 100 | 14.3727 | 26.7 | 30.1 | 27.0 | 10.531 |
| 125 | 14.3848 | 26.5 | 36.7 | 33.1 | 12.880 |
| 150 | 14.3990 | 26.4 | 41.8 | 37.6 | 14.823 |
| 200 | 14.4319 | 26.0 | 49.0 | 43.6 | 17.748 |
| 250 | 14.4691 | 25.6 | 53.7 | 47.1 | 19.733 |
| 300 | 14.5093 | 25.2 | 57.2 | 49.2 | 21.100 |
| 350 | 14.5519 | 24.8 | 60.0 | 50.7 | 22.067 |
| 400 | 14.5964 | 24.4 | 62.4 | 51.6 | 22.776 |
| 450 | 14.6429 | 24.0 | 64.6 | 52.3 | 23.314 |
| 500 | 14.6910 | 23.5 | 66.7 | 52.8 | 23.736 |
| 600 | 14.7925 | 22.6 | 70.9 | 53.5 | 24.365 |
| 700 | 14.9010 | 21.7 | 75.2 | 53.9 | 24.833 |

By 800 K the least free energy has left the volumes in the fit, and no value is given.

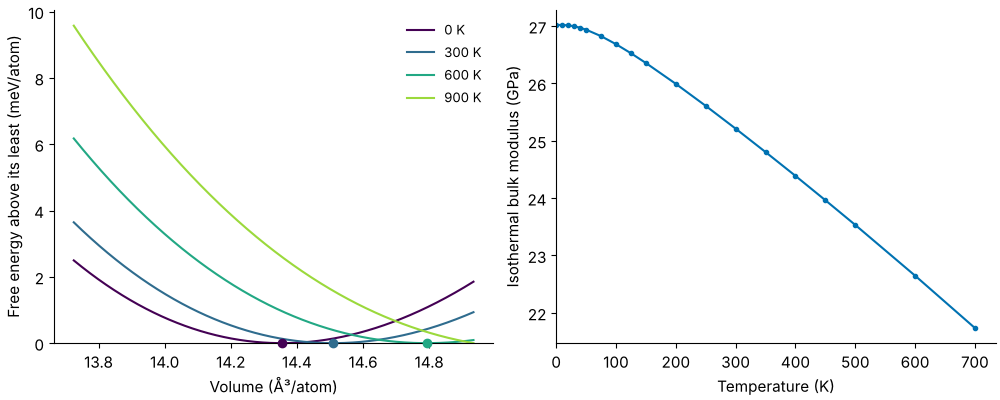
The fitted quasi-harmonic free energy of S8 against volume, each curve measured from its own lowest value, with a dot on each minimum that lies inside the range (left). The bulk modulus is the curvature at the minimum (right).

#### Error bars

The first-order calculation was repeated with a supercell of 1400 atoms, a mesh of 10×10×2 and strains of ±1.0%. Its lowest mode is 0.29 THz. At 300 K the two runs give the following.

| Run | α along a (10⁻⁶/K) | along b | along c | α volume | γ = αBV/Cv | Static B (GPa) | Cp (J/(K mol of atoms)) | Entropy (J/(K mol of atoms)) |
| --- | --- | --- | --- | --- | --- | --- | --- | --- |
| Main | 5.72 | 14.93 | 23.14 | 49.24 | 0.56 | 27.71 | 21.01 | 24.61 |
| Repeated | 5.75 | 14.86 | 22.98 | 49.21 | 0.56 | 27.73 | 21.02 | 24.61 |

The fit over volume was repeated without an outer volume.

| Fit | B (GPa) | α volume (10⁻⁶/K) |
| --- | --- | --- |
| All volumes | 25.21 | 57.20 |
| Without the smallest | 24.90 | 57.92 |
| Without the largest | 25.41 | 55.87 |

| Value | Source | Arithmetic | Change |
| --- | --- | --- | --- |
| Volume expansion, first order (10⁻⁶/K) | supercell, mesh and strain | 49.21 − 49.24 | −0.03 |
| Volume expansion, first order (10⁻⁶/K) | the two theories | 57.20 − 49.24 | 7.96 |
| Volume expansion, quasi-harmonic over volume (10⁻⁶/K) | the two theories | 49.24 − 57.20 | −7.96 |
| Volume expansion, quasi-harmonic over volume (10⁻⁶/K) | the fit's range | 55.87 − 57.20 | −1.33 |
| Grüneisen parameter, αBV/Cv | supercell, mesh and strain | 0.56 − 0.56 | 0.00 |
| Grüneisen parameter, αBV/Cv | the two theories | 7.96 × 0.0114, which is BV/Cv in 10⁶ K | 0.09 |
| Cp (J/(K mol of atoms)) | supercell, mesh and strain | 21.02 − 21.01 | 0.01 |
| Cp (J/(K mol of atoms)) | the expansion's bar | 2 × 7.96/49.24 × 0.18, which is Cp − Cv | 0.06 |
| Vibrational entropy (J/(K mol of atoms)) | supercell, mesh and strain | 24.61 − 24.61 | 0.00 |
| Static bulk modulus (GPa) | supercell, mesh and strain | 27.73 − 27.71 | 0.02 |
| Bulk modulus, quasi-harmonic over volume (GPa) | the fit's range | 24.90 − 25.21 | −0.31 |

A value's bar is the root of the sum of the squares of its changes, and at least one in the last place that is printed.

### The polymorph's values

| At 300 K | Value | Error bar | The bar covers |
| --- | --- | --- | --- |
| Volume expansion, first order (10⁻⁶/K) | 49.2 | ±8.0 | supercell, mesh and strain; the two theories |
| Volume expansion, quasi-harmonic over volume (10⁻⁶/K) | 57.2 | ±8.1 | the two theories; the fit's range |
| Grüneisen parameter, αBV/Cv | 0.56 | ±0.09 | supercell, mesh and strain; the two theories |
| Cp (J/(K mol of atoms)) | 21.01 | ±0.06 | supercell, mesh and strain; the expansion's bar |
| Vibrational entropy (J/(K mol of atoms)) | 24.61 | ±0.01 | supercell, mesh and strain |
| Static bulk modulus (GPa) | 27.7 | ±0.1 | supercell, mesh and strain |
| Bulk modulus, quasi-harmonic over volume (GPa) | 25.2 | ±0.3 | the fit's range |
| Cp (J/(g K)) | 0.524 | ±0.002 | supercell, mesh and strain; the expansion's bar |
| Debye temperature of the hot limit, from the mean square frequency (K) | 612 | not calculated | nothing |

The linear expansion of S8 at 300 K, to first order and in 10⁻⁶/K, is:

| Run | Along a | Along b | Along c | Least principal value | Middle | Greatest |
| --- | --- | --- | --- | --- | --- | --- |
| Main | 5.7 | 14.9 | 23.1 | 5.4 | 18.6 | 25.3 |
| Repeated with other settings | 5.8 | 14.9 | 23.0 | 5.4 | 18.2 | 25.7 |

As a test, six supercells were drawn from the harmonic phonons' own distribution of displacements, with zero-point motion. This is the rms force that the harmonic constants miss in them, as a share of the whole, at the first of 100, 300 and 600 K where it passes 40%. The test's supercell is smaller than the phonons', and has harmonic constants of its own. A large share need not shift an element's mean frequency much.

| T (K) | All atoms of S8 | O | F | Fe | Pd |
| --- | --- | --- | --- | --- | --- |
| 600 | 36% | 31% | 37% | 41% | 27% |

No bar covers anharmonicity beyond the quasi-harmonic level or the functional's error. For these phonons DFT's structure of S8 was relaxed afresh in the learned potential, which changed it by 1.5% in volume and up to 0.91 Å in an atom's place. The phonons are those of the result, which can differ from the search's structure too. The potential has no spins, so magnetic order, its heat capacity and its coupling to the lattice are left out. For Fe in S8 41% of the rms force isn't harmonic at 600 K, so that element's motion is rough from there. No separate long-range electric term is added to the phonons, so the splitting of longitudinal from transverse optical modes is missing at Γ and rough near it. Values above room temperature assume that the phase survives. The electrons' heat capacity is left out.

Relaxed in the learned potential, S8 has the same structure as S7, with no atom over 0.01 Å from its counterpart. So these values are that one structure's, and can't tell those polymorphs apart.

The route over volume fits a parabola to the phonons' free energy and entropy. On the same volumes, other polynomials give:

| T (K) | Fit | Volume expansion (10⁻⁶/K) | Bulk modulus (GPa) |
| --- | --- | --- | --- |
| 600 | Parabola, as above | 70.9 | 22.6 |
| 600 | Cubic | 83.6 | 19.8 |
| 600 | Quartic | 83.1 | 19.9 |

So these quasi-harmonic values hang on the fit's order, which no bar covers. The higher orders also follow the noise more, so they don't replace the parabola's.

## Thermal conductivity of the lattice of polymorph S8

The phonons here are calculated in the learned interatomic potential that was used for the structure search.

Phonons carry heat in two ways. Each mode travels as a particle until it is scattered, which gives κ = Σ c·v·v·τ/V from its heat capacity c, group velocity v and lifetime τ. Where branches lie closer together than their widths, heat also passes between them like a wave. That second part, the coherence, comes from the terms of the Green–Kubo formula that join two different branches at one wave vector, each weighted by a Lorentzian of their difference in frequency with the sum of their widths. It is negligible in simple crystals, but its share grows with temperature, and it can dominate in large or soft cells. Both need the modes' widths, and so the cubic part of the energy.

### Polymorph S8

The structure (50 atoms in the primitive cell) is at rest in the potential, and its harmonic constants come from a supercell of 3050 atoms.

#### How anharmonic it is

Six supercells were drawn at each temperature from the harmonic phonons' own distribution of displacements, with zero-point motion and without modes under 0.3 THz. The measure is the rms of the force that the harmonic constants miss, over the rms of the whole force. The test's supercell is smaller than the phonons', and has harmonic constants of its own. Perturbation theory is taken here to be rough where that passes 0.4.

| T (K) | All atoms | O | F | Fe | Pd |
| --- | --- | --- | --- | --- | --- |
| 100 | 0.208 | 0.179 | 0.203 | 0.244 | 0.156 |
| 300 | 0.260 | 0.233 | 0.264 | 0.294 | 0.211 |
| 600 | 0.361 | 0.312 | 0.372 | 0.407 | 0.273 |

#### Third-order force constants

Each atom of the primitive cell was moved by ±0.03 Å along each axis, together with each atom within 5.55 Å of it, in a supercell of 350 atoms. That took 97,776 supercells. From the force F on a third atom, Φ = −[F(+,+) − F(+,−) − F(−,+) + F(−,−)]/(4h²), where h is the step. The constants were kept for the 71,636 ordered sets of three atoms, the first in the primitive cell, that all lie within that range of one another. They should not depend on the order of the three, and averaging over the orders changed them by 0.45%. They should also sum to zero over any one atom, since moving the whole crystal costs nothing. The cut-off breaks that rule slightly, and restoring it changed them by 1.59%.

#### Widths

A mode decays into two others, or merges with one, at a rate given by the golden rule, and its width is that rate over 2π. The sum runs over a mesh of 108 wave vectors, of which 56 are distinct, with tetrahedra for the conservation of energy. Natural isotopes add a width that doesn't depend on temperature. Widths here are full widths in THz, and a lifetime is τ = 1/(2π × width). These are the optical modes at Γ. The rule fails for a mode that is wider than its frequency, and overstates the isotopes' width in a flat branch. No separate long-range electric term is added to the phonons, so the splitting of longitudinal from transverse optical modes is missing at Γ and rough near it.

| Mode | THz | Width at 100 K | 300 K | 600 K | From isotopes | Lifetime at 300 K (ps) |
| --- | --- | --- | --- | --- | --- | --- |
| 4 | 0.58 | 0.0133 | 0.0463 | 0.0944 | 0.0000 | 3.44 |
| 5 | 0.74 | 0.0040 | 0.0157 | 0.0327 | 0.0000 | 10.1 |
| 6 | 0.85 | 0.0041 | 0.0157 | 0.0327 | 0.0000 | 10.1 |
| 7 | 0.92 | 0.0060 | 0.0236 | 0.0489 | 0.0000 | 6.74 |
| 8 | 1.05 | 0.0117 | 0.0435 | 0.0897 | 0.0000 | 3.66 |
| 9 | 1.15 | 0.0079 | 0.0304 | 0.0633 | 0.0000 | 5.23 |
| 10 | 1.36 | 0.0314 | 0.1131 | 0.2317 | 0.0000 | 1.41 |
| 11 | 1.59 | 0.0083 | 0.0336 | 0.0701 | 0.0000 | 4.73 |
| 12 | 1.79 | 0.0079 | 0.0325 | 0.0681 | 0.0000 | 4.89 |
| 13 | 1.98 | 0.0262 | 0.1012 | 0.2091 | 0.0000 | 1.57 |
| 14 | 2.10 | 0.0217 | 0.0851 | 0.1761 | 0.0000 | 1.87 |
| 15 | 2.14 | 0.0248 | 0.0960 | 0.1986 | 0.0000 | 1.66 |
| 16 | 2.22 | 0.0186 | 0.0743 | 0.1548 | 0.0001 | 2.14 |
| 17 | 2.36 | 0.0227 | 0.0845 | 0.1756 | 0.0000 | 1.88 |
| 18 | 2.59 | 0.0267 | 0.1054 | 0.2191 | 0.0001 | 1.51 |
| 19 | 2.66 | 0.0274 | 0.1123 | 0.2349 | 0.0001 | 1.42 |
| 20 | 2.78 | 0.0219 | 0.0917 | 0.1928 | 0.0000 | 1.74 |
| 21 | 2.87 | 0.0367 | 0.1390 | 0.2883 | 0.0001 | 1.14 |
| 22 | 2.95 | 0.0329 | 0.1298 | 0.2708 | 0.0000 | 1.23 |
| 23 | 3.01 | 0.0283 | 0.1168 | 0.2452 | 0.0001 | 1.36 |
| 24 | 3.11 | 0.0229 | 0.0988 | 0.2090 | 0.0001 | 1.61 |
| 25 | 3.20 | 0.0496 | 0.1753 | 0.3609 | 0.0001 | 0.907 |
| 26 | 3.37 | 0.0218 | 0.0828 | 0.1723 | 0.0015 | 1.89 |
| 27 | 3.44 | 0.0111 | 0.0443 | 0.0925 | 0.0041 | 3.29 |
| 28 | 3.48 | 0.0166 | 0.0628 | 0.1298 | 0.0037 | 2.39 |
| 29 | 3.53 | 0.0225 | 0.0860 | 0.1793 | 0.0019 | 1.81 |
| 30 | 3.58 | 0.0111 | 0.0436 | 0.0911 | 0.0040 | 3.34 |
| 31 | 3.65 | 0.0200 | 0.0768 | 0.1598 | 0.0014 | 2.04 |
| 32 | 3.71 | 0.0165 | 0.0611 | 0.1262 | 0.0017 | 2.53 |
| 33 | 3.73 | 0.0416 | 0.1484 | 0.3057 | 0.0008 | 1.07 |
| 34 | 3.79 | 0.0253 | 0.0894 | 0.1837 | 0.0011 | 1.76 |
| 35 | 3.87 | 0.0208 | 0.0856 | 0.1801 | 0.0006 | 1.85 |
| 36 | 3.90 | 0.0276 | 0.0990 | 0.2047 | 0.0012 | 1.59 |
| 37 | 4.10 | 0.0161 | 0.0663 | 0.1408 | 0.0023 | 2.32 |
| 38 | 4.16 | 0.0285 | 0.1123 | 0.2350 | 0.0003 | 1.41 |
| 39 | 4.27 | 0.0224 | 0.0867 | 0.1808 | 0.0008 | 1.82 |
| 40 | 4.40 | 0.0189 | 0.0703 | 0.1456 | 0.0026 | 2.18 |
| 41 | 4.46 | 0.0355 | 0.1314 | 0.2725 | 0.0003 | 1.21 |
| 42 | 4.58 | 0.0338 | 0.1254 | 0.2606 | 0.0005 | 1.26 |
| 43 | 4.73 | 0.0471 | 0.1710 | 0.3533 | 0.0001 | 0.930 |
| 44 | 4.92 | 0.0315 | 0.1177 | 0.2448 | 0.0006 | 1.35 |
| 45 | 5.03 | 0.0351 | 0.1219 | 0.2510 | 0.0021 | 1.28 |
| 46 | 5.09 | 0.0573 | 0.1906 | 0.3910 | 0.0009 | 0.831 |
| 47 | 5.15 | 0.0717 | 0.2327 | 0.4741 | 0.0001 | 0.684 |
| 48 | 5.17 | 0.0429 | 0.1518 | 0.3131 | 0.0005 | 1.05 |
| 49 | 5.17 | 0.0538 | 0.1806 | 0.3726 | 0.0017 | 0.873 |
| 50 | 5.19 | 0.0887 | 0.2715 | 0.5502 | 0.0003 | 0.585 |
| 51 | 5.26 | 0.0577 | 0.1862 | 0.3801 | 0.0005 | 0.853 |
| 52 | 5.51 | 0.0372 | 0.1308 | 0.2712 | 0.0004 | 1.21 |
| 53 | 5.57 | 0.0421 | 0.1457 | 0.2999 | 0.0001 | 1.09 |
| 54 | 5.63 | 0.0450 | 0.1630 | 0.3406 | 0.0002 | 0.975 |
| 55 | 5.71 | 0.0413 | 0.1424 | 0.2951 | 0.0002 | 1.12 |
| 56 | 5.77 | 0.0494 | 0.1660 | 0.3415 | 0.0002 | 0.958 |
| 57 | 5.81 | 0.0331 | 0.1206 | 0.2511 | 0.0002 | 1.32 |
| 58 | 5.99 | 0.0420 | 0.1552 | 0.3253 | 0.0004 | 1.02 |
| 59 | 6.04 | 0.0372 | 0.1467 | 0.3115 | 0.0003 | 1.08 |
| 60 | 6.15 | 0.0474 | 0.1705 | 0.3542 | 0.0004 | 0.932 |
| 61 | 6.20 | 0.0477 | 0.1583 | 0.3258 | 0.0005 | 1.00 |
| 62 | 6.25 | 0.0336 | 0.1384 | 0.2957 | 0.0004 | 1.15 |
| 63 | 6.33 | 0.0382 | 0.1451 | 0.3056 | 0.0004 | 1.09 |
| 64 | 6.41 | 0.0413 | 0.1561 | 0.3285 | 0.0004 | 1.02 |
| 65 | 6.44 | 0.0427 | 0.1526 | 0.3170 | 0.0007 | 1.04 |
| 66 | 6.46 | 0.0395 | 0.1478 | 0.3114 | 0.0004 | 1.07 |
| 67 | 6.64 | 0.0390 | 0.1504 | 0.3171 | 0.0006 | 1.05 |
| 68 | 6.78 | 0.0425 | 0.1508 | 0.3140 | 0.0004 | 1.05 |
| 69 | 6.86 | 0.0398 | 0.1544 | 0.3263 | 0.0003 | 1.03 |
| 70 | 6.92 | 0.0552 | 0.1950 | 0.4053 | 0.0002 | 0.816 |
| 71 | 7.00 | 0.0599 | 0.1950 | 0.3995 | 0.0004 | 0.814 |
| 72 | 7.06 | 0.0582 | 0.2054 | 0.4275 | 0.0004 | 0.774 |
| 73 | 7.17 | 0.0570 | 0.1840 | 0.3779 | 0.0002 | 0.864 |
| 74 | 7.20 | 0.0508 | 0.1664 | 0.3428 | 0.0004 | 0.954 |
| 75 | 7.28 | 0.0710 | 0.2169 | 0.4401 | 0.0011 | 0.730 |
| 76 | 7.45 | 0.0646 | 0.1907 | 0.3854 | 0.0026 | 0.824 |
| 77 | 7.50 | 0.0492 | 0.1395 | 0.2797 | 0.0028 | 1.12 |
| 78 | 7.55 | 0.0530 | 0.1553 | 0.3131 | 0.0013 | 1.02 |
| 79 | 7.75 | 0.0598 | 0.1680 | 0.3366 | 0.0019 | 0.937 |
| 80 | 7.81 | 0.0597 | 0.1749 | 0.3533 | 0.0016 | 0.902 |
| 81 | 7.82 | 0.0583 | 0.1786 | 0.3637 | 0.0008 | 0.887 |
| 82 | 7.90 | 0.0688 | 0.2072 | 0.4210 | 0.0006 | 0.766 |
| 83 | 7.97 | 0.0753 | 0.2314 | 0.4715 | 0.0003 | 0.687 |
| 84 | 8.16 | 0.0847 | 0.2572 | 0.5251 | 0.0010 | 0.616 |
| 85 | 8.38 | 0.0951 | 0.2987 | 0.6149 | 0.0003 | 0.532 |
| 86 | 8.41 | 0.0800 | 0.2427 | 0.4948 | 0.0009 | 0.653 |
| 87 | 8.44 | 0.0980 | 0.2915 | 0.5933 | 0.0007 | 0.545 |
| 88 | 8.50 | 0.0866 | 0.2647 | 0.5424 | 0.0010 | 0.599 |
| 89 | 8.59 | 0.0653 | 0.1983 | 0.4055 | 0.0001 | 0.802 |
| 90 | 8.60 | 0.1086 | 0.3597 | 0.7493 | 0.0010 | 0.441 |
| 91 | 8.69 | 0.0898 | 0.2707 | 0.5532 | 0.0003 | 0.587 |
| 92 | 8.78 | 0.0882 | 0.2655 | 0.5422 | 0.0004 | 0.599 |
| 93 | 8.99 | 0.1238 | 0.3930 | 0.8115 | 0.0003 | 0.405 |
| 94 | 9.11 | 0.1270 | 0.3717 | 0.7550 | 0.0007 | 0.427 |
| 95 | 9.20 | 0.1229 | 0.3663 | 0.7483 | 0.0005 | 0.434 |
| 96 | 9.32 | 0.1356 | 0.4119 | 0.8456 | 0.0002 | 0.386 |
| 97 | 9.45 | 0.1332 | 0.3790 | 0.7680 | 0.0012 | 0.419 |
| 98 | 9.58 | 0.1320 | 0.3738 | 0.7564 | 0.0004 | 0.425 |
| 99 | 9.63 | 0.1105 | 0.3276 | 0.6705 | 0.0007 | 0.485 |
| 100 | 10.04 | 0.1257 | 0.3412 | 0.6842 | 0.0006 | 0.466 |
| 101 | 10.21 | 0.1349 | 0.3765 | 0.7625 | 0.0019 | 0.421 |
| 102 | 10.28 | 0.1324 | 0.3627 | 0.7313 | 0.0007 | 0.438 |
| 103 | 10.48 | 0.1436 | 0.3791 | 0.7569 | 0.0006 | 0.419 |
| 104 | 10.56 | 0.1535 | 0.4012 | 0.7988 | 0.0008 | 0.396 |
| 105 | 10.60 | 0.1418 | 0.3672 | 0.7300 | 0.0014 | 0.432 |
| 106 | 10.81 | 0.1314 | 0.3449 | 0.6885 | 0.0009 | 0.460 |
| 107 | 10.91 | 0.1288 | 0.3423 | 0.6841 | 0.0016 | 0.463 |
| 108 | 11.00 | 0.1407 | 0.3629 | 0.7212 | 0.0014 | 0.437 |
| 109 | 11.09 | 0.1356 | 0.3609 | 0.7214 | 0.0013 | 0.439 |
| 110 | 11.15 | 0.1361 | 0.3479 | 0.6902 | 0.0019 | 0.455 |
| 111 | 12.42 | 0.1418 | 0.3938 | 0.7942 | 0.0001 | 0.404 |
| 112 | 12.95 | 0.0744 | 0.2165 | 0.4419 | 0.0012 | 0.731 |
| 113 | 13.06 | 0.0958 | 0.2608 | 0.5257 | 0.0020 | 0.606 |
| 114 | 13.15 | 0.0586 | 0.1968 | 0.4138 | 0.0041 | 0.792 |
| 115 | 13.21 | 0.1257 | 0.3518 | 0.7138 | 0.0019 | 0.450 |
| 116 | 13.37 | 0.1411 | 0.3793 | 0.7625 | 0.0004 | 0.419 |
| 117 | 13.47 | 0.0376 | 0.1153 | 0.2379 | 0.0001 | 1.38 |
| 118 | 13.53 | 0.1435 | 0.3936 | 0.7962 | 0.0002 | 0.404 |
| 119 | 13.74 | 0.1019 | 0.2832 | 0.5749 | 0.0013 | 0.559 |
| 120 | 13.78 | 0.1266 | 0.3457 | 0.6984 | 0.0004 | 0.460 |
| 121 | 13.94 | 0.1435 | 0.3744 | 0.7497 | 0.0006 | 0.424 |
| 122 | 14.22 | 0.1896 | 0.4346 | 0.8478 | 0.0003 | 0.366 |
| 123 | 14.50 | 0.1477 | 0.3533 | 0.6949 | 0.0009 | 0.449 |
| 124 | 14.51 | 0.1356 | 0.3167 | 0.6190 | 0.0009 | 0.501 |
| 125 | 14.61 | 0.1514 | 0.3563 | 0.6979 | 0.0010 | 0.445 |
| 126 | 14.78 | 0.1473 | 0.3524 | 0.6925 | 0.0012 | 0.450 |
| 127 | 14.88 | 0.1256 | 0.2992 | 0.5872 | 0.0015 | 0.529 |
| 128 | 15.03 | 0.0765 | 0.1845 | 0.3624 | 0.0051 | 0.840 |
| 129 | 15.14 | 0.1104 | 0.2464 | 0.4767 | 0.0013 | 0.643 |
| 130 | 15.21 | 0.0461 | 0.1181 | 0.2350 | 0.0116 | 1.23 |
| 131 | 15.33 | 0.0962 | 0.2275 | 0.4455 | 0.0015 | 0.695 |
| 132 | 15.35 | 0.1240 | 0.2771 | 0.5363 | 0.0018 | 0.571 |
| 133 | 15.55 | 0.0827 | 0.2189 | 0.4380 | 0.0133 | 0.685 |
| 134 | 15.64 | 0.1382 | 0.3020 | 0.5828 | 0.0005 | 0.526 |
| 135 | 15.71 | 0.1750 | 0.3749 | 0.7202 | 0.0010 | 0.423 |
| 136 | 15.75 | 0.1825 | 0.3866 | 0.7403 | 0.0004 | 0.411 |
| 137 | 15.90 | 0.1893 | 0.4155 | 0.8013 | 0.0007 | 0.382 |
| 138 | 15.93 | 0.1775 | 0.3882 | 0.7468 | 0.0009 | 0.409 |
| 139 | 15.98 | 0.1016 | 0.2651 | 0.5286 | 0.0003 | 0.600 |
| 140 | 16.06 | 0.1395 | 0.3219 | 0.6271 | 0.0016 | 0.492 |
| 141 | 17.64 | 0.3061 | 0.6013 | 1.1233 | 0.0000 | 0.265 |
| 142 | 17.85 | 0.3404 | 0.6594 | 1.2280 | 0.0001 | 0.241 |
| 143 | 18.66 | 0.4915 | 0.8953 | 1.6420 | 0.0002 | 0.178 |
| 144 | 18.83 | 0.4695 | 0.8388 | 1.5322 | 0.0004 | 0.190 |
| 145 | 18.93 | 0.2939 | 0.5377 | 0.9863 | 0.0027 | 0.294 |
| 146 | 19.01 | 0.3097 | 0.5551 | 1.0140 | 0.0361 | 0.269 |
| 147 | 19.08 | 0.3074 | 0.5551 | 1.0154 | 0.0011 | 0.286 |
| 148 | 19.35 | 0.3877 | 0.6999 | 1.2783 | 0.0000 | 0.227 |
| 149 | 19.74 | 0.1960 | 0.3454 | 0.6276 | 0.0001 | 0.461 |
| 150 | 20.11 | 0.2470 | 0.4328 | 0.7845 | 0.0000 | 0.368 |

Over the whole mesh at 300 K, with the branches numbered by frequency and the means weighted by heat capacity:

| Branch | Mean THz | Heat capacity (kJ/(m³ K)) | Mean speed (km/s) | Mean width (THz) | Particle conductivity (mW/(m K)) |
| --- | --- | --- | --- | --- | --- |
| 1 | 1.34 | 19.2 | 1.137 | 0.0461 | 81.4 |
| 2 | 1.47 | 19.1 | 1.276 | 0.0306 | 125.3 |
| 3 | 1.58 | 19.1 | 1.230 | 0.0314 | 109.6 |
| 4 | 1.67 | 19.3 | 1.259 | 0.0350 | 86.2 |
| 5 | 1.80 | 19.3 | 1.302 | 0.0440 | 57.6 |
| 6 | 1.90 | 19.3 | 1.255 | 0.0415 | 59.2 |
| 7 | 1.99 | 19.2 | 1.329 | 0.0436 | 61.9 |
| 8 | 2.09 | 19.2 | 1.205 | 0.0499 | 42.6 |
| 9 | 2.19 | 19.2 | 1.077 | 0.0578 | 32.5 |
| 10 | 2.30 | 19.2 | 1.094 | 0.0635 | 30.0 |
| 11 | 2.41 | 19.2 | 0.986 | 0.0629 | 22.3 |
| 12 | 2.51 | 19.2 | 0.895 | 0.0609 | 18.2 |
| 13 | 2.60 | 19.1 | 0.839 | 0.0669 | 14.2 |
| 14 | 2.68 | 19.1 | 0.872 | 0.0721 | 14.1 |
| 15 | 2.76 | 19.1 | 0.751 | 0.0747 | 10.3 |
| 16 | 2.85 | 19.1 | 0.781 | 0.0779 | 10.6 |
| 17 | 2.93 | 19.1 | 0.722 | 0.0795 | 8.5 |
| 18 | 3.01 | 19.0 | 0.695 | 0.0794 | 8.1 |
| 19 | 3.08 | 19.0 | 0.595 | 0.0791 | 6.2 |
| 20 | 3.16 | 19.0 | 0.678 | 0.0849 | 7.1 |
| 21 | 3.23 | 19.0 | 0.562 | 0.0830 | 4.8 |
| 22 | 3.30 | 19.0 | 0.574 | 0.0843 | 5.3 |
| 23 | 3.37 | 19.0 | 0.475 | 0.0758 | 4.0 |
| 24 | 3.43 | 18.9 | 0.374 | 0.0768 | 2.8 |
| 25 | 3.50 | 18.9 | 0.388 | 0.0766 | 2.6 |
| 26 | 3.55 | 18.9 | 0.376 | 0.0712 | 2.8 |
| 27 | 3.62 | 18.9 | 0.402 | 0.0750 | 3.0 |
| 28 | 3.67 | 18.9 | 0.458 | 0.0796 | 3.6 |
| 29 | 3.74 | 18.8 | 0.408 | 0.0833 | 2.5 |
| 30 | 3.80 | 18.8 | 0.453 | 0.0893 | 2.8 |
| 31 | 3.87 | 18.8 | 0.508 | 0.0933 | 3.5 |
| 32 | 3.93 | 18.8 | 0.522 | 0.0998 | 3.6 |
| 33 | 4.00 | 18.8 | 0.575 | 0.1034 | 4.0 |
| 34 | 4.07 | 18.7 | 0.567 | 0.1003 | 4.1 |
| 35 | 4.13 | 18.7 | 0.593 | 0.1046 | 4.5 |
| 36 | 4.20 | 18.7 | 0.540 | 0.1048 | 3.6 |
| 37 | 4.28 | 18.7 | 0.481 | 0.1087 | 2.6 |
| 38 | 4.36 | 18.6 | 0.516 | 0.1052 | 3.2 |
| 39 | 4.44 | 18.6 | 0.473 | 0.1095 | 2.5 |
| 40 | 4.52 | 18.6 | 0.441 | 0.1061 | 2.4 |
| 41 | 4.59 | 18.6 | 0.434 | 0.1163 | 2.0 |
| 42 | 4.68 | 18.5 | 0.442 | 0.1242 | 2.1 |
| 43 | 4.77 | 18.5 | 0.370 | 0.1355 | 1.2 |
| 44 | 4.85 | 18.5 | 0.436 | 0.1218 | 1.9 |
| 45 | 4.93 | 18.4 | 0.423 | 0.1336 | 1.6 |
| 46 | 5.00 | 18.4 | 0.466 | 0.1330 | 2.4 |
| 47 | 5.06 | 18.4 | 0.429 | 0.1396 | 1.9 |
| 48 | 5.13 | 18.4 | 0.387 | 0.1459 | 1.4 |
| 49 | 5.20 | 18.3 | 0.415 | 0.1415 | 1.5 |
| 50 | 5.28 | 18.3 | 0.410 | 0.1541 | 1.4 |
| 51 | 5.35 | 18.3 | 0.429 | 0.1469 | 1.6 |
| 52 | 5.43 | 18.2 | 0.378 | 0.1469 | 1.3 |
| 53 | 5.51 | 18.2 | 0.352 | 0.1444 | 1.1 |
| 54 | 5.58 | 18.2 | 0.307 | 0.1444 | 0.8 |
| 55 | 5.66 | 18.1 | 0.350 | 0.1491 | 1.0 |
| 56 | 5.73 | 18.1 | 0.346 | 0.1485 | 1.1 |
| 57 | 5.78 | 18.1 | 0.401 | 0.1508 | 1.3 |
| 58 | 5.84 | 18.1 | 0.358 | 0.1501 | 1.1 |
| 59 | 5.92 | 18.0 | 0.463 | 0.1527 | 1.7 |
| 60 | 5.99 | 18.0 | 0.431 | 0.1563 | 1.5 |
| 61 | 6.05 | 18.0 | 0.409 | 0.1536 | 1.4 |
| 62 | 6.11 | 17.9 | 0.435 | 0.1559 | 1.5 |
| 63 | 6.18 | 17.9 | 0.367 | 0.1585 | 1.0 |
| 64 | 6.23 | 17.9 | 0.426 | 0.1585 | 1.4 |
| 65 | 6.30 | 17.9 | 0.443 | 0.1628 | 1.3 |
| 66 | 6.37 | 17.8 | 0.479 | 0.1652 | 1.7 |
| 67 | 6.44 | 17.8 | 0.496 | 0.1620 | 1.8 |
| 68 | 6.49 | 17.8 | 0.484 | 0.1608 | 1.7 |
| 69 | 6.55 | 17.7 | 0.429 | 0.1632 | 1.3 |
| 70 | 6.62 | 17.7 | 0.568 | 0.1703 | 2.4 |
| 71 | 6.70 | 17.7 | 0.523 | 0.1717 | 2.0 |
| 72 | 6.75 | 17.6 | 0.588 | 0.1745 | 2.6 |
| 73 | 6.82 | 17.6 | 0.550 | 0.1724 | 2.2 |
| 74 | 6.89 | 17.6 | 0.596 | 0.1759 | 2.6 |
| 75 | 6.96 | 17.5 | 0.635 | 0.1719 | 3.0 |
| 76 | 7.03 | 17.5 | 0.673 | 0.1702 | 3.1 |
| 77 | 7.09 | 17.5 | 0.635 | 0.1723 | 2.8 |
| 78 | 7.16 | 17.4 | 0.621 | 0.1704 | 2.7 |
| 79 | 7.26 | 17.4 | 0.756 | 0.1868 | 3.8 |
| 80 | 7.34 | 17.3 | 0.708 | 0.1888 | 3.1 |
| 81 | 7.42 | 17.3 | 0.683 | 0.2071 | 2.4 |
| 82 | 7.49 | 17.2 | 0.686 | 0.2140 | 2.4 |
| 83 | 7.57 | 17.2 | 0.806 | 0.2221 | 3.1 |
| 84 | 7.66 | 17.2 | 0.748 | 0.2233 | 2.8 |
| 85 | 7.77 | 17.1 | 0.748 | 0.2262 | 2.7 |
| 86 | 7.89 | 17.0 | 0.746 | 0.2423 | 2.4 |
| 87 | 8.06 | 16.9 | 0.646 | 0.2679 | 1.7 |
| 88 | 8.17 | 16.9 | 0.532 | 0.2840 | 1.1 |
| 89 | 8.31 | 16.8 | 0.428 | 0.2836 | 0.7 |
| 90 | 8.43 | 16.7 | 0.441 | 0.2763 | 0.9 |
| 91 | 8.50 | 16.7 | 0.425 | 0.2845 | 0.8 |
| 92 | 8.59 | 16.6 | 0.466 | 0.2853 | 0.9 |
| 93 | 8.73 | 16.5 | 0.442 | 0.3044 | 0.7 |
| 94 | 8.95 | 16.4 | 0.688 | 0.3380 | 1.5 |
| 95 | 9.22 | 16.2 | 0.474 | 0.3328 | 0.8 |
| 96 | 9.45 | 16.1 | 0.412 | 0.3675 | 0.5 |
| 97 | 9.62 | 16.0 | 0.428 | 0.3614 | 0.6 |
| 98 | 9.94 | 15.8 | 0.634 | 0.3665 | 1.3 |
| 99 | 10.06 | 15.7 | 0.587 | 0.3548 | 1.1 |
| 100 | 10.29 | 15.6 | 0.557 | 0.3657 | 0.9 |
| 101 | 10.47 | 15.4 | 0.518 | 0.3675 | 0.8 |
| 102 | 10.59 | 15.4 | 0.544 | 0.3586 | 0.8 |
| 103 | 10.80 | 15.2 | 0.483 | 0.3505 | 0.7 |
| 104 | 11.02 | 15.1 | 0.522 | 0.3617 | 0.7 |
| 105 | 11.19 | 15.0 | 0.786 | 0.4018 | 1.4 |
| 106 | 11.30 | 14.9 | 0.755 | 0.3815 | 1.4 |
| 107 | 11.44 | 14.8 | 0.905 | 0.4037 | 2.0 |
| 108 | 11.55 | 14.7 | 0.843 | 0.3986 | 1.7 |
| 109 | 11.81 | 14.5 | 1.117 | 0.4188 | 2.8 |
| 110 | 11.89 | 14.5 | 1.111 | 0.4053 | 2.9 |
| 111 | 12.38 | 14.1 | 0.212 | 0.3719 | 0.1 |
| 112 | 12.98 | 13.7 | 0.137 | 0.2641 | 0.1 |
| 113 | 13.21 | 13.6 | 0.300 | 0.1983 | 0.5 |
| 114 | 13.34 | 13.5 | 0.329 | 0.2989 | 0.3 |
| 115 | 13.47 | 13.4 | 0.448 | 0.3529 | 0.5 |
| 116 | 13.57 | 13.3 | 0.360 | 0.2398 | 0.6 |
| 117 | 13.78 | 13.1 | 0.559 | 0.3026 | 1.3 |
| 118 | 13.86 | 13.1 | 0.456 | 0.3568 | 0.6 |
| 119 | 13.96 | 13.0 | 0.503 | 0.3021 | 1.2 |
| 120 | 14.09 | 12.9 | 0.448 | 0.2988 | 0.6 |
| 121 | 14.22 | 12.8 | 0.425 | 0.3363 | 0.5 |
| 122 | 14.32 | 12.8 | 0.395 | 0.3430 | 0.4 |
| 123 | 14.47 | 12.7 | 0.289 | 0.3102 | 0.2 |
| 124 | 14.57 | 12.6 | 0.344 | 0.3202 | 0.3 |
| 125 | 14.67 | 12.5 | 0.361 | 0.2955 | 0.4 |
| 126 | 14.79 | 12.4 | 0.282 | 0.2778 | 0.2 |
| 127 | 14.88 | 12.4 | 0.282 | 0.2432 | 0.3 |
| 128 | 14.96 | 12.3 | 0.303 | 0.2353 | 0.3 |
| 129 | 15.06 | 12.2 | 0.297 | 0.2271 | 0.3 |
| 130 | 15.19 | 12.1 | 0.209 | 0.2872 | 0.1 |
| 131 | 15.31 | 12.0 | 0.224 | 0.3138 | 0.1 |
| 132 | 15.39 | 12.0 | 0.186 | 0.2761 | 0.1 |
| 133 | 15.47 | 11.9 | 0.244 | 0.2807 | 0.2 |
| 134 | 15.54 | 11.9 | 0.256 | 0.3214 | 0.2 |
| 135 | 15.62 | 11.8 | 0.254 | 0.3461 | 0.2 |
| 136 | 15.72 | 11.8 | 0.274 | 0.3604 | 0.2 |
| 137 | 15.81 | 11.7 | 0.188 | 0.3867 | 0.1 |
| 138 | 15.86 | 11.7 | 0.132 | 0.3796 | 0.0 |
| 139 | 15.94 | 11.6 | 0.192 | 0.3748 | 0.1 |
| 140 | 16.07 | 11.5 | 0.153 | 0.3764 | 0.1 |
| 141 | 17.86 | 10.2 | 0.450 | 0.7097 | 0.2 |
| 142 | 18.04 | 10.1 | 0.381 | 0.7394 | 0.1 |
| 143 | 18.43 | 9.9 | 0.479 | 0.7202 | 0.2 |
| 144 | 18.60 | 9.7 | 0.474 | 0.7356 | 0.2 |
| 145 | 18.72 | 9.7 | 0.501 | 0.7091 | 0.2 |
| 146 | 18.94 | 9.5 | 0.308 | 0.6187 | 0.1 |
| 147 | 19.10 | 9.4 | 0.068 | 0.5873 | 0.0 |
| 148 | 19.26 | 9.3 | 0.089 | 0.7478 | 0.0 |
| 149 | 19.55 | 9.1 | 0.289 | 0.4257 | 0.1 |
| 150 | 19.90 | 8.9 | 0.310 | 0.4713 | 0.1 |

The heat capacity comes to 2.43 MJ/(m³ K), and the last column to 1.00 W/(m K). The mean mode moves at 0.56 km/s and has a width of 0.21 THz, against a mean spacing between branches of 20.11/150 = 0.13 THz. Weighted by the particle conductivity, the median speed is 1.68 km/s, the median lifetime 4.2 ps and the median mean free path 7.3 nm.

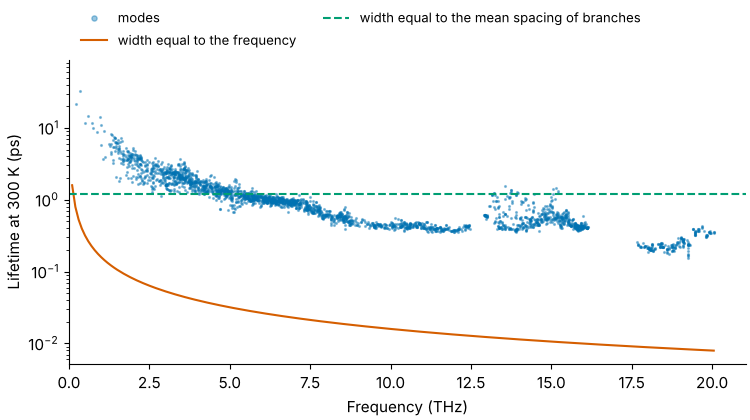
The lifetimes at 300 K of 2,500 modes of S8, picked at random from the mesh's distinct wave vectors. Modes below the dashed line overlap their neighbours, as do some above it where branches crowd. Below the solid line a mode would hardly oscillate, and none of those drawn lies there.

#### The conductivity

Conductivities are in W/(m K). x, y and z are the Cartesian axes in which the conventional cell's unit vectors are a = (1.000, −0.001, −0.001), b = (0.477, 0.879, −0.010), c = (0.036, 0.067, 0.997).

| T (K) | xx | yy | zz | yz | xz | xy | Mean as particles | Mean between branches | Mean in total | Width ÷ frequency, capped at 100%, mean by heat capacity |
| --- | --- | --- | --- | --- | --- | --- | --- | --- | --- | --- |
| 50 | 14.795 | 9.230 | 3.941 | −0.105 | −0.193 | 0.892 | 9.278 | 0.044 | 9.322 | 0.2% |
| 100 | 5.652 | 3.803 | 1.601 | −0.057 | −0.088 | 0.321 | 3.442 | 0.243 | 3.685 | 0.7% |
| 150 | 3.755 | 2.657 | 1.210 | −0.058 | −0.085 | 0.202 | 2.120 | 0.421 | 2.541 | 1.2% |
| 200 | 2.981 | 2.186 | 1.089 | −0.064 | −0.091 | 0.157 | 1.541 | 0.544 | 2.085 | 1.7% |
| 300 | 2.293 | 1.761 | 1.012 | −0.073 | −0.099 | 0.118 | 1.003 | 0.686 | 1.689 | 2.6% |
| 400 | 1.969 | 1.556 | 0.985 | −0.076 | −0.100 | 0.098 | 0.746 | 0.758 | 1.504 | 3.6% |
| 500 | 1.775 | 1.432 | 0.971 | −0.076 | −0.097 | 0.084 | 0.594 | 0.798 | 1.393 | 4.5% |
| 600 | 1.644 | 1.348 | 0.961 | −0.075 | −0.093 | 0.074 | 0.494 | 0.823 | 1.318 | 5.4% |
| 750 | 1.508 | 1.260 | 0.950 | −0.072 | −0.087 | 0.063 | 0.395 | 0.845 | 1.239 | 6.7% |
| 900 | 1.414 | 1.197 | 0.940 | −0.069 | −0.081 | 0.054 | 0.329 | 0.855 | 1.184 | 8.1% |

At 300 K the principal values are 0.999, 1.74 and 2.33, and the terms between branches give 41% of the mean. From 300 to 600 K the mean goes as T to the power −0.36, where particles with a classical heat capacity would give −1. The value at 50 K hangs on few modes, and is the least sure.

With the heat capacity C, the mean conductivity gives the diffusivity κ/C, which sets how fast a change of temperature spreads, and the effusivity √(κC), which sets how much heat a surface takes up.

| T (K) | κ (W/(m K)) | C (MJ/(m³ K)) | Diffusivity (mm²/s) | Effusivity (W √s/(m² K)) |
| --- | --- | --- | --- | --- |
| 100 | 3.69 | 1.22 | 3.02 | 2120 |
| 300 | 1.69 | 2.43 | 0.694 | 2030 |
| 600 | 1.32 | 2.77 | 0.476 | 1910 |

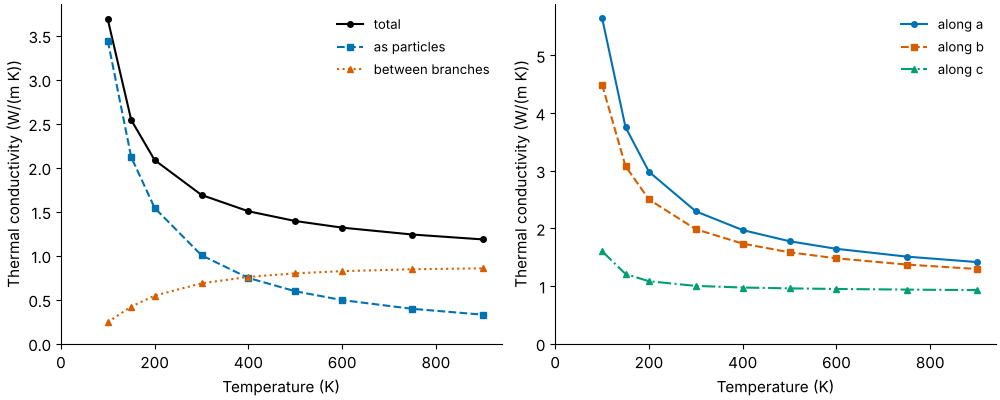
The lattice's thermal conductivity of S8, from the first run (on a mesh, with Lorentzian lines), as the mean over directions with its two parts (left), and in total along the conventional cell's axes (right).

#### Which phonons carry it

| Frequency (THz) | Particle conductivity at 300 K (mW/(m K)) |
| --- | --- |
| 0.00 to 1.01 | 216.5 |
| 1.01 to 2.01 | 402.5 |
| 2.01 to 3.02 | 170.7 |
| 3.02 to 4.02 | 60.2 |
| 4.02 to 5.03 | 34.5 |
| 5.03 to 6.03 | 19.6 |
| 6.03 to 7.04 | 28.7 |
| 7.04 to 8.04 | 30.5 |
| 8.04 to 9.05 | 7.7 |
| 9.05 to 10.06 | 4.1 |
| 10.06 to 11.06 | 5.2 |
| 11.06 to 12.07 | 10.6 |
| 12.07 to 13.07 | 1.1 |
| 13.07 to 14.08 | 5.4 |
| 14.08 to 15.08 | 3.1 |
| 15.08 to 16.09 | 1.4 |
| 16.09 to 17.09 | 0.0 |
| 17.09 to 18.10 | 0.3 |
| 18.10 to 19.11 | 0.9 |
| 19.11 to 20.11 | 0.2 |

| Mean free path up to (nm) | Share of the particle conductivity |
| --- | --- |
| 0.24 | 0.8% |
| 0.48 | 4.4% |
| 0.96 | 12.6% |
| 1.9 | 22.2% |
| 3.9 | 33.8% |
| 7.7 | 50.8% |
| 15 | 75.5% |
| 31 | 93.3% |
| 62 | 94.7% |

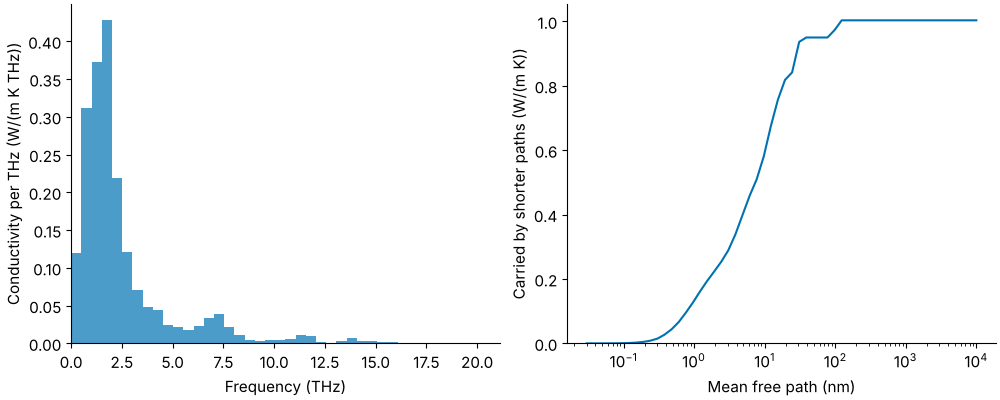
Which phonons of S8 carry the particle part of the conductivity at 300 K, by frequency (left) and accumulated over mean free path (right). Half of it comes from under 1.7 THz, and half from paths shorter than 7.3 nm.

Walls a distance L apart add a rate of about v/L to each mode. This is the mean conductivity with them, taking the terms between branches as unchanged, beside that of an isotopically pure crystal.

| T (K) | Large crystal | L = 10 nm | L = 30 nm | L = 100 nm | L = 1,000 nm | No isotopes |
| --- | --- | --- | --- | --- | --- | --- |
| 100 | 3.69 | 1.24 | 1.92 | 2.69 | 3.50 | 3.72 |
| 300 | 1.69 | 1.27 | 1.45 | 1.59 | 1.68 | 1.69 |
| 600 | 1.32 | 1.18 | 1.25 | 1.29 | 1.31 | 1.32 |

#### Convergence

At 300 K, as means over directions in W/(m K):

| Run | Wave vectors | Range of the constants (Å) | As particles | Between branches | Total |
| --- | --- | --- | --- | --- | --- |
| Main | 108 | 5.55 | 1.003 | 0.686 | 1.689 |
| Coarser mesh | 36 | 5.55 | 0.933 | 0.688 | 1.621 |
| Coarser mesh and shorter range | 36 | 4.55 | 0.915 | 0.692 | 1.607 |

The runs' differences give an error bar on the mean at 300 K. Where the finer mesh gives more, what a mesh misses is taken to go as its spacing.

| Source | Arithmetic | Change (W/(m K)) |
| --- | --- | --- |
| Mesh, carried on to an endless one | (1.689 − 1.621)/(∛(108/36) − 1) | 0.154 |
| Range of the constants | 1.607 − 1.621 | −0.014 |

The root of the sum of their squares is 0.155 W/(m K).

A finite mesh misses the longest sound waves, and relaxation times treat collisions that keep the crystal momentum as if they resisted the flow. Both tend to make the value too low, and leaving out four-phonon scattering and defects makes it too high.

### The polymorph's values

At 300 K the mean is 1.69 ± 0.15 W/(m K). That bar is the mean's alone, and covers the mesh and the range of the third-order constants, but those constants weren't tested against DFT for S8. It doesn't cover the harmonic supercell's size, four-phonon scattering, the shift of frequencies with temperature or defects, which may matter more.

At 300 K S8 conducts 2.29, 1.98 and 1.00 W/(m K) along its conventional axes a, b and c. Half of its particle part comes from mean free paths under 7.3 nm, and grains of 30 nm would bring the mean down to 1.45 W/(m K).

This is the lattice's part alone. If it is a metal, as in the DFT that relaxed it, the electrons carry heat too and scatter the phonons, and both are left out. For these phonons DFT's structure of S8 was relaxed afresh in the learned potential, which changed it by 1.5% in volume and up to 0.91 Å in an atom's place. The phonons are those of the result, which can differ from the search's structure too. The potential has no spins, so magnetic order, its heat capacity and its coupling to the lattice are left out. For Fe in S8 41% of the rms force isn't harmonic at 600 K, so that element's motion is rough from there. No separate long-range electric term is added to the phonons, so the splitting of longitudinal from transverse optical modes is missing at Γ and rough near it. The values are for a perfect crystal, and assume that the phase survives at each temperature.

Relaxed in the learned potential, S8 has the same structure as S7, with no atom over 0.01 Å from its counterpart. So these values are that one structure's, and can't tell those polymorphs apart.



## Inelastic neutron scattering of polymorph S8

The phonons here are calculated in the learned interatomic potential that was used for the structure search.

A neutron that creates a phonon loses that phonon's energy, so the scattering at each momentum transfer Q maps the spectrum. For one mode of angular frequency ω and eigenvector e, the strength is |Σ b·exp(−Q·U·Q/2)·(Q·e)/√m|²·(n + 1)·ħ/(2ω). Σ runs over the primitive cell's N atoms, b is the natural element's coherent scattering length in pymatgen's table, U the atom's mean square displacement, m its mass and n the mode's occupation. The dynamical matrix is taken at Q with the atoms' positions in its phases, so e already holds the phase factor through which the atoms interfere. S(Q, E) is the sum of the strengths in an energy bin, averaged over the directions of Q, and divided by N and by the bin's width. Modes under 0.1 THz are left out.

### Polymorph S8

The phonons are the learned potential's, from a supercell of 3050 atoms. In each of 40 shells of Q, 0.25 1/Å thick, 100 vectors were drawn at random. The table gives S(Q, E) in thousandths of fm² per meV and atom, averaged over ranges of Q in 1/Å. Empty rows are skipped. Below the optical modes the scattering comes from few of the vectors, and is the least sure. Warming fills the low modes, but its thermal factor also weakens every one-phonon line, so the warm spectrum can lie under the cold one at high energies.

| Energy (meV) | 20 K, Q 0 to 2 | 20 K, Q 2 to 4 | 20 K, Q 4 to 6 | 20 K, Q 6 to 8 | 20 K, Q 8 to 10 | 300 K, Q 2 to 10 |
| --- | --- | --- | --- | --- | --- | --- |
| 0.0 to 2.2 | 0.5 | 4.9 | 19.6 | 76.8 | 25.4 | 248.8 |
| 2.2 to 4.3 | 1.5 | 12.8 | 26.9 | 68.6 | 78.8 | 217.9 |
| 4.3 to 6.5 | 2.3 | 23.3 | 59.0 | 119.6 | 145.6 | 271.9 |
| 6.5 to 8.6 | 4.1 | 41.1 | 101.9 | 203.1 | 258.4 | 364.7 |
| 8.6 to 10.8 | 4.1 | 43.3 | 110.2 | 200.1 | 266.1 | 297.1 |
| 10.8 to 13.0 | 3.3 | 42.0 | 108.9 | 193.5 | 260.8 | 239.7 |
| 13.0 to 15.1 | 3.3 | 37.8 | 98.6 | 185.2 | 248.6 | 199.4 |
| 15.1 to 17.3 | 3.1 | 34.9 | 87.9 | 160.7 | 213.8 | 155.0 |
| 17.3 to 19.5 | 2.8 | 27.3 | 72.5 | 128.5 | 177.9 | 113.6 |
| 19.5 to 21.6 | 2.6 | 27.0 | 67.0 | 123.6 | 170.2 | 101.5 |
| 21.6 to 23.8 | 2.9 | 27.2 | 64.0 | 122.9 | 162.0 | 92.3 |
| 23.8 to 25.9 | 3.3 | 29.6 | 67.8 | 132.8 | 178.0 | 95.4 |
| 25.9 to 28.1 | 3.5 | 26.1 | 60.8 | 115.6 | 156.3 | 80.1 |
| 28.1 to 30.3 | 3.2 | 18.4 | 44.0 | 81.3 | 115.8 | 54.8 |
| 30.3 to 32.4 | 2.6 | 13.9 | 34.5 | 64.6 | 94.8 | 42.6 |
| 32.4 to 34.6 | 1.8 | 10.6 | 27.1 | 49.4 | 71.1 | 33.0 |
| 34.6 to 36.8 | 2.0 | 11.3 | 28.6 | 51.3 | 74.0 | 33.5 |
| 36.8 to 38.9 | 0.6 | 4.4 | 11.2 | 21.6 | 33.1 | 14.7 |
| 38.9 to 41.1 | 0.7 | 5.9 | 14.5 | 27.5 | 41.1 | 18.6 |
| 41.1 to 43.2 | 0.9 | 6.2 | 17.5 | 32.0 | 48.7 | 21.5 |
| 43.2 to 45.4 | 0.9 | 6.1 | 16.6 | 30.3 | 45.0 | 20.0 |
| 45.4 to 47.6 | 1.1 | 6.7 | 17.7 | 33.2 | 47.9 | 21.9 |
| 47.6 to 49.7 | 0.6 | 4.5 | 11.8 | 22.4 | 33.4 | 14.9 |
| 49.7 to 51.9 | 0.4 | 3.6 | 8.0 | 15.5 | 23.4 | 9.6 |
| 51.9 to 54.1 | 0.3 | 2.0 | 4.9 | 9.1 | 13.2 | 5.2 |
| 54.1 to 56.2 | 0.8 | 6.7 | 17.8 | 29.0 | 46.7 | 19.1 |
| 56.2 to 58.4 | 1.0 | 7.2 | 20.3 | 30.5 | 53.1 | 20.8 |
| 58.4 to 60.5 | 1.2 | 7.4 | 21.3 | 32.8 | 53.8 | 21.0 |
| 60.5 to 62.7 | 1.4 | 8.0 | 21.5 | 33.8 | 58.6 | 22.1 |
| 62.7 to 64.9 | 1.9 | 9.1 | 24.3 | 39.8 | 64.9 | 24.9 |
| 64.9 to 67.0 | 1.7 | 7.4 | 19.9 | 30.9 | 54.9 | 19.3 |
| 71.3 to 73.5 | 0.1 | 0.4 | 1.2 | 1.6 | 3.7 | 1.2 |
| 73.5 to 75.7 | 0.7 | 2.5 | 6.5 | 10.4 | 18.2 | 6.4 |
| 75.7 to 77.8 | 1.0 | 3.0 | 8.9 | 13.9 | 23.1 | 8.2 |
| 77.8 to 80.0 | 1.2 | 4.2 | 11.5 | 20.1 | 32.4 | 12.2 |
| 80.0 to 82.2 | 0.4 | 2.1 | 5.4 | 9.7 | 16.2 | 6.2 |
| 82.2 to 84.3 | 0.2 | 0.7 | 1.8 | 3.6 | 5.9 | 2.2 |

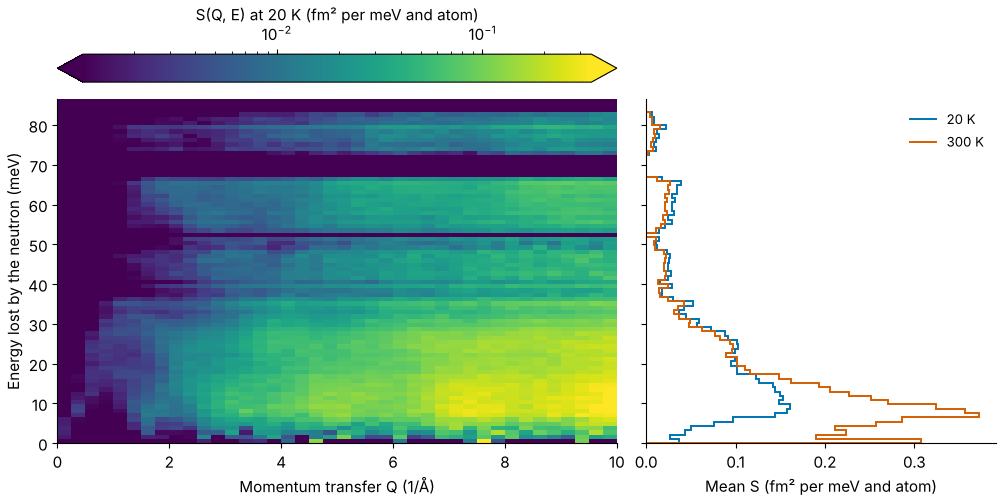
The coherent one-phonon scattering by a powder of S8 at 20 K (left, on a logarithmic scale), and its mean over Q from 2 to 10 1/Å at two temperatures (right). The speckle comes from sampling 100 vectors in each shell of Q.

These are the peaks of the mean spectrum at 20 K. A peak is a bin, 1.08 meV wide, that stands over three combined standard errors above the dip between it and any higher one. The search starts after the first bin that lies wholly above 0.1 THz, and at most the ten highest are listed.

| Energy (meV) | THz | S (fm² per meV and atom) | Standard error of S over ten batches of directions |
| --- | --- | --- | --- |
| 9.2 | 2.22 | 0.1613 | ±0.0021 |
| 24.3 | 5.88 | 0.1030 | ±0.0016 |
| 35.1 | 8.50 | 0.0526 | ±0.0010 |
| 39.5 | 9.54 | 0.0289 | ±0.0005 |
| 42.7 | 10.32 | 0.0276 | ±0.0005 |
| 55.7 | 13.46 | 0.0286 | ±0.0007 |
| 57.8 | 13.98 | 0.0315 | ±0.0009 |
| 61.1 | 14.77 | 0.0318 | ±0.0004 |
| 65.4 | 15.81 | 0.0394 | ±0.0007 |
| 79.5 | 19.21 | 0.0217 | ±0.0005 |

### Limits

As a test, six supercells were drawn from the harmonic phonons' own distribution of displacements, with zero-point motion. This is the rms force that the harmonic constants miss in them, as a share of the whole, at the first of 100, 300 and 600 K where it passes 40%. The test's supercell is smaller than the phonons', and has harmonic constants of its own. A large share need not shift an element's mean frequency much.

| T (K) | All atoms of S8 | O | F | Fe | Pd |
| --- | --- | --- | --- | --- | --- |
| 600 | 36% | 31% | 37% | 41% | 27% |

The bars cover the sampling alone. Incoherent scattering, absorption, scattering by several phonons and the modes' widths are left out, as is which Q and E an instrument can reach. For these phonons DFT's structure of S8 was relaxed afresh in the learned potential, which changed it by 1.5% in volume and up to 0.91 Å in an atom's place. The phonons are those of the result, which can differ from the search's structure too. For Fe in S8 41% of the rms force isn't harmonic at 600 K, so that element's motion is rough from there. No separate long-range electric term is added to the phonons, so the splitting of longitudinal from transverse optical modes is missing at Γ and rough near it. The potential has no spins, and magnetic scattering is left out.

Relaxed in the learned potential, S8 has the same structure as S7, with no atom over 0.01 Å from its counterpart. So these values are that one structure's, and can't tell those polymorphs apart.

## Powder patterns and thermal motion of polymorph S8

DFT here is VASP in r²SCAN+rVV10.

The phonons here are calculated in the learned interatomic potential that was used for the structure search.

A powder pattern is how a laboratory would recognise the phase. The lines' places follow from the cell by Bragg's law, λ = 2d sin θ, and their strengths from the structure factor F = Σ f·exp(−2π² g·U·g)·exp(2πi g·r), summed over the atoms. Here g is the reciprocal vector of length 1/d, r an atom's place, U its tensor of mean square displacements, and f its scattering strength. For X-rays f starts at the atomic number and falls with sin θ/λ, and for neutrons it's a fixed length, which doesn't grow with the atomic number. Both come from standard tables for neutral, natural atoms. The wavelength is set to λ = 1.5406 Å (copper Kα₁) throughout.

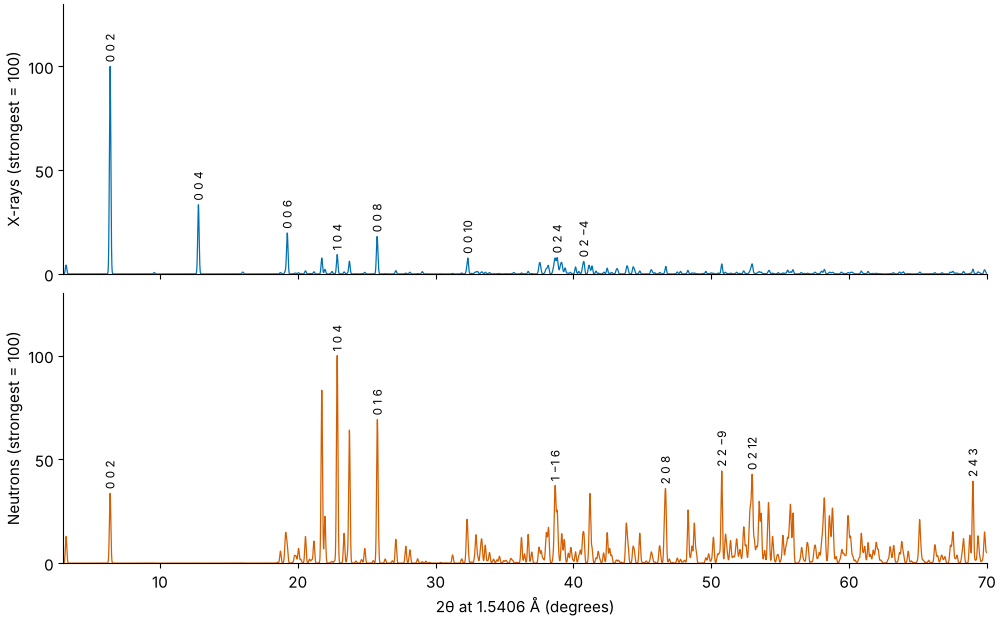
The calculated powder pattern of S8, for X-rays (top) and neutrons (bottom). Lines are given a full width of 0.12°, and some strong peaks are labelled, in the conventional cell of S8, by the reflection that adds the most at their top.

### Polymorph S8

DFT's static cell, in P1, has a = 5.359, b = 5.428 and c = 27.498 Å, with α = 85.3°, β = 88.3° and γ = 61.5°. The thermal strain comes from the learned potential's phonons in twelve strained cells. To first order it is the elastic compliance times Σ E·γ/V, where E is a mode's energy with its zero-point part, γ its Grüneisen tensor and V the volume. At 300 K that gives 0.27%, 0.52% and 0.90% along a, b and c. The cell then has a = 5.374, b = 5.456 and c = 27.746 Å, with α = 85.4°, β = 88.3° and γ = 61.7°, which is 1.9% larger in volume. The fractional coordinates are left as DFT's.

#### Thermal motion

An atom of mass m has U = Σ E·e·e*/(m·ω²), averaged over the mesh's wave vectors and summed over the branches, where E is a mode's energy with its zero-point part and e the atom's part of its eigenvector. These come from the learned potential's harmonic phonons, on a mesh of 12×12×2. A finite mesh misses a little of the longest waves' motion. At 300 K the distinct sites have the following, in Å², with B = 8π²U for the mean.

| Element and Wyckoff letter | x | y | z | Least U | Middle | Greatest | Mean U | B |
| --- | --- | --- | --- | --- | --- | --- | --- | --- |
| O a | 0.0997 | 0.3365 | 0.0446 | 0.0077 | 0.0084 | 0.0104 | 0.0088 | 0.70 |
| O a | 0.8601 | 0.0693 | 0.4406 | 0.0072 | 0.0093 | 0.0105 | 0.0090 | 0.71 |
| O a | 0.2107 | 0.3785 | 0.5333 | 0.0071 | 0.0086 | 0.0112 | 0.0089 | 0.71 |
| O a | 0.7634 | 0.0296 | 0.9523 | 0.0073 | 0.0094 | 0.0100 | 0.0089 | 0.70 |
| F a | 0.6913 | 0.3131 | 0.2252 | 0.0072 | 0.0173 | 0.0220 | 0.0155 | 1.22 |
| F a | 0.8546 | 0.8633 | 0.7012 | 0.0063 | 0.0189 | 0.0287 | 0.0180 | 1.42 |
| F a | 0.2788 | 0.0080 | 0.6992 | 0.0067 | 0.0217 | 0.0278 | 0.0187 | 1.48 |
| F a | 0.1873 | 0.1405 | 0.8583 | 0.0074 | 0.0186 | 0.0217 | 0.0159 | 1.26 |
| F a | 0.2161 | 0.6194 | 0.2786 | 0.0061 | 0.0164 | 0.0214 | 0.0146 | 1.15 |
| F a | 0.8944 | 0.3570 | 0.1366 | 0.0066 | 0.0200 | 0.0227 | 0.0164 | 1.30 |
| F a | 0.1037 | 0.8798 | 0.6143 | 0.0077 | 0.0214 | 0.0300 | 0.0197 | 1.56 |
| F a | 0.6262 | 0.2704 | 0.8595 | 0.0071 | 0.0195 | 0.0222 | 0.0163 | 1.29 |
| F a | 0.7454 | 0.5738 | 0.2990 | 0.0074 | 0.0156 | 0.0202 | 0.0144 | 1.14 |
| F a | 0.7525 | 0.7891 | 0.2064 | 0.0062 | 0.0163 | 0.0214 | 0.0146 | 1.15 |
| F a | 0.0750 | 0.0521 | 0.3490 | 0.0066 | 0.0203 | 0.0224 | 0.0164 | 1.30 |
| F a | 0.8912 | 0.8672 | 0.1116 | 0.0081 | 0.0167 | 0.0224 | 0.0157 | 1.24 |
| F a | 0.5764 | 0.2414 | 0.6271 | 0.0077 | 0.0212 | 0.0334 | 0.0207 | 1.64 |
| F a | 0.3515 | 0.7665 | 0.9283 | 0.0096 | 0.0122 | 0.0228 | 0.0148 | 1.17 |
| F a | 0.5440 | 0.1460 | 0.3358 | 0.0077 | 0.0188 | 0.0298 | 0.0187 | 1.48 |
| F a | 0.5170 | 0.0942 | 0.7778 | 0.0077 | 0.0154 | 0.0203 | 0.0144 | 1.14 |
| F a | 0.2235 | 0.8342 | 0.1860 | 0.0074 | 0.0155 | 0.0201 | 0.0143 | 1.13 |
| F a | 0.9419 | 0.5147 | 0.7809 | 0.0067 | 0.0169 | 0.0236 | 0.0157 | 1.24 |
| F a | 0.6848 | 0.4409 | 0.7058 | 0.0075 | 0.0158 | 0.0220 | 0.0151 | 1.19 |
| F a | 0.5643 | 0.7961 | 0.4134 | 0.0087 | 0.0123 | 0.0248 | 0.0152 | 1.20 |
| F a | 0.3606 | 0.6770 | 0.7852 | 0.0064 | 0.0205 | 0.0240 | 0.0169 | 1.34 |
| F a | 0.2761 | 0.0949 | 0.2598 | 0.0072 | 0.0174 | 0.0218 | 0.0154 | 1.22 |
| F a | 0.0821 | 0.5402 | 0.3732 | 0.0080 | 0.0165 | 0.0224 | 0.0156 | 1.23 |
| F a | 0.4132 | 0.6033 | 0.0719 | 0.0091 | 0.0120 | 0.0242 | 0.0151 | 1.19 |
| F a | 0.0308 | 0.6723 | 0.8649 | 0.0079 | 0.0182 | 0.0276 | 0.0179 | 1.41 |
| F a | 0.9984 | 0.4222 | 0.6267 | 0.0065 | 0.0215 | 0.0347 | 0.0209 | 1.65 |
| F a | 0.5210 | 0.6446 | 0.5565 | 0.0093 | 0.0121 | 0.0271 | 0.0162 | 1.28 |
| F a | 0.4262 | 0.2592 | 0.1488 | 0.0077 | 0.0186 | 0.0304 | 0.0189 | 1.49 |
| Fe a | 0.8290 | 0.9234 | 0.3821 | 0.0070 | 0.0071 | 0.0090 | 0.0077 | 0.61 |
| Fe a | 0.1405 | 0.4830 | 0.1024 | 0.0071 | 0.0074 | 0.0089 | 0.0078 | 0.62 |
| Fe a | 0.9696 | 0.9967 | 0.8936 | 0.0069 | 0.0079 | 0.0089 | 0.0079 | 0.62 |
| Fe a | 0.2628 | 0.5161 | 0.5913 | 0.0066 | 0.0076 | 0.0090 | 0.0077 | 0.61 |
| Fe a | 0.1468 | 0.3330 | 0.3133 | 0.0061 | 0.0072 | 0.0076 | 0.0070 | 0.55 |
| Fe a | 0.6075 | 0.7666 | 0.7419 | 0.0061 | 0.0065 | 0.0074 | 0.0067 | 0.53 |
| Fe a | 0.2867 | 0.3930 | 0.8185 | 0.0065 | 0.0066 | 0.0079 | 0.0070 | 0.55 |
| Fe a | 0.8223 | 0.0751 | 0.1716 | 0.0061 | 0.0072 | 0.0077 | 0.0070 | 0.55 |
| Fe a | 0.4845 | 0.7039 | 0.2425 | 0.0059 | 0.0068 | 0.0074 | 0.0067 | 0.53 |
| Fe a | 0.9242 | 0.1459 | 0.6652 | 0.0061 | 0.0069 | 0.0076 | 0.0069 | 0.54 |
| Pd a | 0.9154 | 0.1832 | 0.0013 | 0.0055 | 0.0063 | 0.0103 | 0.0074 | 0.58 |
| Pd a | 0.0355 | 0.7240 | 0.4871 | 0.0053 | 0.0071 | 0.0096 | 0.0073 | 0.58 |
| Pd a | 0.9145 | 0.6818 | 0.9981 | 0.0052 | 0.0066 | 0.0100 | 0.0073 | 0.58 |
| Pd a | 0.0362 | 0.2227 | 0.4869 | 0.0051 | 0.0071 | 0.0100 | 0.0074 | 0.58 |
| Pd a | 0.4175 | 0.1834 | 0.9960 | 0.0054 | 0.0062 | 0.0099 | 0.0072 | 0.57 |
| Pd a | 0.5381 | 0.7221 | 0.4851 | 0.0048 | 0.0070 | 0.0096 | 0.0071 | 0.56 |
| Pd a | 0.5352 | 0.2233 | 0.4868 | 0.0054 | 0.0071 | 0.0098 | 0.0074 | 0.58 |
| Pd a | 0.4036 | 0.6845 | 0.9998 | 0.0052 | 0.0063 | 0.0095 | 0.0070 | 0.55 |

| T (K) | Mean U of O | Mean U of F | Mean U of Fe | Mean U of Pd |
| --- | --- | --- | --- | --- |
| 0 | 0.0029 | 0.0046 | 0.0017 | 0.0013 |
| 100 | 0.0043 | 0.0070 | 0.0029 | 0.0027 |
| 200 | 0.0065 | 0.0115 | 0.0050 | 0.0049 |
| 300 | 0.0089 | 0.0165 | 0.0072 | 0.0073 |
| 400 | 0.0115 | 0.0216 | 0.0095 | 0.0096 |
| 600 | 0.0167 | 0.0320 | 0.0141 | 0.0143 |
| 900 | 0.0247 | 0.0477 | 0.0211 | 0.0214 |

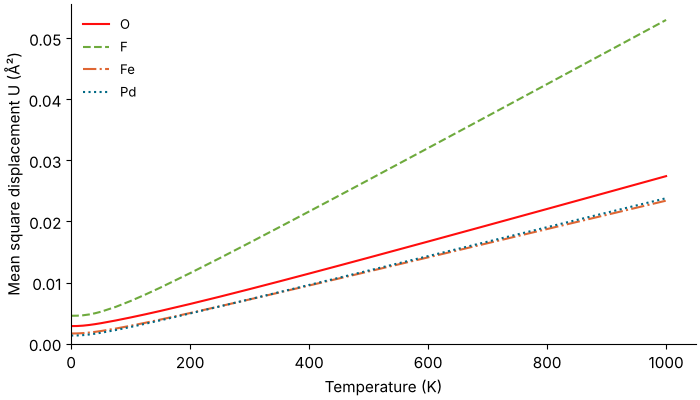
The harmonic mean square displacement along one direction in S8, averaged over directions and over each element's atoms. What remains at 0 K is zero-point motion.

#### The strongest X-ray line, worked through

For 0 0 2, d = 13.8270 Å, so 2θ = 6.39° and sin θ/λ = 0.0362 per Å. Each element's sum is over its atoms in the calculated cell of 50, and holds their phases and thermal factors.

| Element | f (electrons) | Sum, real part | Imaginary part |
| --- | --- | --- | --- |
| O | 7.89 | 3.318 | −0.305 |
| F | 8.90 | −9.537 | 0.952 |
| Fe | 25.62 | −3.365 | 0.334 |
| Pd | 45.59 | 7.933 | −0.736 |

Adding f times each sum gives |F| = 217.6 electrons. The line's strength is |F|² times the number of equivalent reflections, 2, times the Lorentz and polarisation factor (1 + cos²2θ)/(sin²θ·cos θ) = 641.4. Neutrons have the same form without the factor 1 + cos²2θ.

#### Lines

From 2θ = 3.1° to 70°, 349 distinct reflections reach 1% of the strongest for X-rays or for neutrons. These are the 150 strongest. Reflections that overlap are listed apart.

| h k l | d (Å) | 2θ (°) | Equivalents | X-ray F (electrons) | X-ray strength (strongest = 100) | Neutron F (fm) | Neutron strength (strongest = 100) |
| --- | --- | --- | --- | --- | --- | --- | --- |
| 0 0 1 | 27.6539 | 3.19 | 2 | 22.4 | 4.3 | 6.1 | 12.9 |
| 0 0 2 | 13.8270 | 6.39 | 2 | 217.6 | 100.0 | 19.7 | 33.7 |
| 0 0 4 | 6.9135 | 12.79 | 2 | 252.8 | 33.3 | 1.5 | 0.1 |
| 1 0 0 | 4.7294 | 18.75 | 2 | 53.6 | 0.7 | 23.8 | 5.8 |
| 1 1 0 | 4.6398 | 19.11 | 2 | 60.0 | 0.8 | 26.3 | 6.8 |
| 0 1 2 | 4.6344 | 19.14 | 2 | 47.6 | 0.5 | 24.0 | 5.7 |
| 0 0 6 | 4.6090 | 19.24 | 2 | 293.8 | 19.5 | 27.3 | 7.2 |
| 0 1 −2 | 4.4228 | 20.06 | 2 | 52.7 | 0.6 | 28.2 | 7.1 |
| 1 1 −2 | 4.3162 | 20.56 | 2 | 87.2 | 1.5 | 38.7 | 12.8 |
| 1 0 3 | 4.1921 | 21.18 | 2 | 75.5 | 1.1 | 36.3 | 10.6 |
| 0 1 4 | 4.0835 | 21.75 | 2 | 209.2 | 7.7 | 104.2 | 83.3 |
| 1 1 −3 | 4.0418 | 21.97 | 2 | 113.2 | 2.2 | 54.7 | 22.5 |
| 1 0 4 | 3.8866 | 22.86 | 2 | 242.8 | 9.3 | 119.9 | 100.0 |
| 0 1 −4 | 3.8043 | 23.36 | 2 | 81.0 | 1.0 | 46.4 | 14.3 |
| 1 1 −4 | 3.7433 | 23.75 | 2 | 204.8 | 6.1 | 99.4 | 63.9 |
| 1 0 5 | 3.5780 | 24.86 | 2 | 76.8 | 0.8 | 34.4 | 7.0 |
| 0 0 8 | 3.4567 | 25.75 | 2 | 314.0 | 12.2 | 44.7 | 11.1 |
| 0 1 6 | 3.4536 | 25.78 | 2 | 212.8 | 5.6 | 96.2 | 51.1 |
| 1 1 −5 | 3.4476 | 25.82 | 2 | 111.4 | 1.5 | 46.8 | 12.0 |
| 1 0 6 | 3.2856 | 27.12 | 2 | 119.6 | 1.6 | 47.8 | 11.5 |
| 0 1 −6 | 3.2021 | 27.84 | 2 | 60.9 | 0.4 | 41.3 | 8.1 |
| 1 −1 0 | 2.7715 | 32.27 | 2 | 150.5 | 1.7 | 65.7 | 15.6 |
| 0 0 10 | 2.7654 | 32.35 | 2 | 301.8 | 6.9 | 45.5 | 7.4 |
| 1 2 0 | 2.7175 | 32.93 | 2 | 113.1 | 0.9 | 61.8 | 13.3 |
| 1 −1 2 | 2.6921 | 33.25 | 2 | 39.6 | 0.1 | 35.9 | 4.4 |
| 2 1 0 | 2.6850 | 33.34 | 2 | 83.7 | 0.5 | 43.5 | 6.4 |
| 2 1 −1 | 2.6643 | 33.61 | 2 | 93.5 | 0.6 | 43.7 | 6.4 |
| 1 1 9 | 2.6409 | 33.92 | 2 | 96.9 | 0.6 | 39.4 | 5.1 |
| 0 1 10 | 2.4771 | 36.23 | 2 | 88.3 | 0.5 | 63.9 | 11.9 |
| 1 2 −4 | 2.4626 | 36.46 | 2 | 45.8 | 0.1 | 39.5 | 4.5 |
| 1 1 10 | 2.4453 | 36.72 | 2 | 138.7 | 1.1 | 64.4 | 11.8 |
| 1 0 −10 | 2.3970 | 37.49 | 2 | 112.1 | 0.7 | 40.0 | 4.4 |
| 2 1 −5 | 2.3858 | 37.67 | 2 | 57.8 | 0.2 | 45.3 | 5.6 |
| 1 2 −5 | 2.3649 | 38.02 | 2 | 61.7 | 0.2 | 59.5 | 9.5 |
| 0 2 3 | 2.3612 | 38.08 | 2 | 82.5 | 0.4 | 47.8 | 6.1 |
| 2 0 1 | 2.3543 | 38.20 | 2 | 231.1 | 2.8 | 67.7 | 12.2 |
| 0 2 −2 | 2.3298 | 38.61 | 2 | 212.8 | 2.3 | 40.7 | 4.3 |
| 1 2 7 | 2.3280 | 38.65 | 2 | 66.0 | 0.2 | 50.1 | 6.5 |
| 2 0 2 | 2.3273 | 38.66 | 2 | 249.9 | 3.2 | 65.2 | 11.0 |
| 1 −1 6 | 2.3252 | 38.69 | 2 | 91.7 | 0.4 | 68.3 | 12.1 |
| 2 2 1 | 2.3242 | 38.71 | 2 | 255.3 | 3.3 | 45.4 | 5.3 |
| −1 1 7 | 2.3232 | 38.73 | 2 | 35.6 | 0.1 | 46.3 | 5.5 |
| 0 2 4 | 2.3172 | 38.83 | 2 | 352.5 | 6.3 | 90.1 | 20.9 |
| 2 2 −1 | 2.2996 | 39.14 | 2 | 279.2 | 3.9 | 52.4 | 7.0 |
| 0 1 11 | 2.2985 | 39.16 | 2 | 69.5 | 0.2 | 49.3 | 6.2 |
| 2 1 −6 | 2.2886 | 39.34 | 2 | 85.9 | 0.4 | 64.4 | 10.4 |
| 1 1 11 | 2.2722 | 39.63 | 2 | 67.7 | 0.2 | 43.9 | 4.8 |
| 1 2 −6 | 2.2627 | 39.81 | 2 | 46.4 | 0.1 | 47.0 | 5.4 |
| 2 0 −4 | 2.2439 | 40.16 | 2 | 217.9 | 2.2 | 44.0 | 4.7 |
| 1 2 8 | 2.2250 | 40.51 | 2 | 50.9 | 0.1 | 49.8 | 5.9 |
| 2 2 −3 | 2.2164 | 40.67 | 2 | 270.3 | 3.3 | 43.5 | 4.5 |
| −1 1 8 | 2.2162 | 40.68 | 2 | 52.9 | 0.1 | 53.8 | 6.8 |
| 0 2 −4 | 2.2114 | 40.77 | 2 | 335.1 | 5.1 | 59.4 | 8.3 |
| 2 2 5 | 2.1900 | 41.19 | 2 | 181.5 | 1.5 | 71.5 | 11.8 |
| 2 1 −7 | 2.1886 | 41.21 | 2 | 112.0 | 0.6 | 97.7 | 22.0 |
| 2 0 −5 | 2.1817 | 41.35 | 2 | 293.6 | 3.8 | 55.9 | 7.2 |
| 2 2 6 | 2.1277 | 42.45 | 2 | 208.7 | 1.8 | 62.6 | 8.6 |
| 0 0 13 | 2.1272 | 42.46 | 2 | 152.7 | 1.0 | 52.5 | 6.0 |
| 1 1 12 | 2.1187 | 42.64 | 2 | 74.2 | 0.2 | 53.4 | 6.2 |
| 1 0 12 | 2.0641 | 43.83 | 2 | 93.9 | 0.3 | 79.8 | 13.2 |
| 0 2 −6 | 2.0620 | 43.87 | 2 | 253.6 | 2.5 | 59.5 | 7.3 |
| 1 2 −8 | 2.0575 | 43.97 | 2 | 62.3 | 0.1 | 50.7 | 5.3 |
| 0 2 8 | 2.0418 | 44.33 | 2 | 287.1 | 3.1 | 59.8 | 7.3 |
| 2 0 −7 | 2.0374 | 44.43 | 2 | 226.2 | 1.9 | 49.9 | 5.0 |
| 2 0 7 | 2.0207 | 44.82 | 2 | 175.9 | 1.1 | 72.5 | 10.5 |
| 2 2 8 | 1.9861 | 45.64 | 2 | 230.4 | 1.9 | 49.4 | 4.7 |
| 0 2 9 | 1.9618 | 46.24 | 2 | 73.8 | 0.2 | 56.0 | 5.9 |
| 2 2 −7 | 1.9468 | 46.62 | 2 | 72.6 | 0.2 | 103.1 | 19.8 |
| 2 0 8 | 1.9433 | 46.70 | 2 | 326.5 | 3.6 | 126.1 | 29.5 |
| 0 2 10 | 1.8818 | 48.33 | 2 | 96.5 | 0.3 | 113.0 | 22.4 |
| 2 2 −8 | 1.8716 | 48.61 | 2 | 123.8 | 0.5 | 68.3 | 8.1 |
| 2 0 9 | 1.8656 | 48.77 | 2 | 113.3 | 0.4 | 96.7 | 16.1 |
| 1 1 14 | 1.8609 | 48.91 | 2 | 70.2 | 0.1 | 56.9 | 5.6 |
| 1 0 −14 | 1.8288 | 49.82 | 2 | 63.0 | 0.1 | 50.5 | 4.2 |
| 1 −2 0 | 1.8170 | 50.17 | 2 | 77.0 | 0.2 | 64.8 | 6.9 |
| 2 2 −9 | 1.7970 | 50.77 | 2 | 415.5 | 4.8 | 163.8 | 43.3 |
| 2 0 10 | 1.7890 | 51.01 | 2 | 163.9 | 0.7 | 56.2 | 5.1 |
| 1 −2 2 | 1.7875 | 51.05 | 2 | 69.8 | 0.1 | 77.0 | 9.5 |
| 1 2 −11 | 1.7757 | 51.42 | 2 | 102.2 | 0.3 | 65.5 | 6.8 |
| 2 −1 3 | 1.7617 | 51.86 | 2 | 104.3 | 0.3 | 64.8 | 6.5 |
| 1 3 5 | 1.7464 | 52.35 | 2 | 102.9 | 0.3 | 61.4 | 5.8 |
| 0 2 −10 | 1.7460 | 52.36 | 2 | 203.2 | 1.1 | 63.2 | 6.1 |
| 3 1 3 | 1.7408 | 52.53 | 2 | 96.8 | 0.2 | 73.7 | 8.3 |
| 2 −1 4 | 1.7334 | 52.77 | 2 | 146.1 | 0.5 | 95.9 | 13.9 |
| 1 −2 4 | 1.7316 | 52.83 | 2 | 83.0 | 0.2 | 69.7 | 7.3 |
| 1 −1 12 | 1.7306 | 52.86 | 2 | 138.2 | 0.5 | 79.0 | 9.4 |
| −1 1 13 | 1.7290 | 52.91 | 2 | 64.8 | 0.1 | 53.7 | 4.3 |
| 0 0 16 | 1.7284 | 52.93 | 2 | 231.0 | 1.3 | 58.1 | 5.1 |
| 0 2 12 | 1.7268 | 52.99 | 2 | 350.3 | 3.1 | 126.9 | 24.2 |
| −1 2 6 | 1.7267 | 52.99 | 2 | 161.6 | 0.7 | 87.1 | 11.4 |
| 1 0 −15 | 1.7231 | 53.11 | 2 | 59.6 | 0.1 | 57.5 | 5.0 |
| 2 1 −12 | 1.7219 | 53.15 | 2 | 85.2 | 0.2 | 60.6 | 5.5 |
| 1 3 6 | 1.7175 | 53.29 | 2 | 92.7 | 0.2 | 58.5 | 5.1 |
| 2 0 11 | 1.7145 | 53.40 | 2 | 142.7 | 0.5 | 58.4 | 5.1 |
| 2 3 −3 | 1.7117 | 53.49 | 2 | 201.7 | 1.0 | 137.9 | 28.2 |
| 3 2 −3 | 1.7076 | 53.63 | 2 | 191.4 | 0.9 | 125.3 | 23.1 |
| 2 −1 5 | 1.7001 | 53.89 | 2 | 77.3 | 0.1 | 56.4 | 4.6 |
| 2 1 13 | 1.6938 | 54.10 | 2 | 126.4 | 0.4 | 91.9 | 12.3 |
| 1 2 −12 | 1.6918 | 54.17 | 2 | 125.6 | 0.4 | 73.5 | 7.8 |
| 3 1 5 | 1.6915 | 54.18 | 2 | 168.8 | 0.7 | 100.7 | 14.7 |
| 1 3 7 | 1.6838 | 54.45 | 2 | 130.9 | 0.4 | 92.2 | 12.2 |
| 1 2 14 | 1.6626 | 55.20 | 2 | 134.1 | 0.4 | 89.6 | 11.3 |
| 1 −2 6 | 1.6564 | 55.43 | 2 | 92.6 | 0.2 | 64.3 | 5.8 |
| 2 2 −11 | 1.6530 | 55.55 | 2 | 262.0 | 1.6 | 73.1 | 7.4 |
| −1 2 8 | 1.6503 | 55.65 | 2 | 75.3 | 0.1 | 60.4 | 5.1 |
| 3 2 −5 | 1.6494 | 55.68 | 2 | 110.6 | 0.3 | 76.1 | 8.0 |
| 2 3 −5 | 1.6473 | 55.76 | 2 | 73.5 | 0.1 | 63.7 | 5.6 |
| −1 1 14 | 1.6473 | 55.76 | 2 | 178.4 | 0.7 | 106.1 | 15.6 |
| 2 0 12 | 1.6428 | 55.93 | 2 | 261.0 | 1.5 | 81.6 | 9.2 |
| 2 1 −13 | 1.6422 | 55.95 | 2 | 161.1 | 0.6 | 105.4 | 15.3 |
| 2 1 14 | 1.6158 | 56.94 | 2 | 109.7 | 0.3 | 76.5 | 7.9 |
| 1 2 −13 | 1.6133 | 57.04 | 2 | 102.9 | 0.2 | 64.4 | 5.5 |
| 3 1 −7 | 1.6024 | 57.46 | 2 | 85.6 | 0.2 | 60.1 | 4.8 |
| 0 3 2 | 1.5995 | 57.58 | 2 | 116.2 | 0.3 | 62.1 | 5.1 |
| 2 0 −13 | 1.5889 | 58.00 | 2 | 251.7 | 1.3 | 74.4 | 7.2 |
| 1 2 15 | 1.5860 | 58.11 | 2 | 121.0 | 0.3 | 83.8 | 9.1 |
| 1 3 −7 | 1.5839 | 58.20 | 2 | 127.0 | 0.3 | 85.5 | 9.5 |
| 0 2 14 | 1.5835 | 58.22 | 2 | 282.3 | 1.6 | 105.8 | 14.5 |
| 0 3 4 | 1.5817 | 58.29 | 2 | 80.1 | 0.1 | 72.3 | 6.8 |
| 3 0 −1 | 1.5748 | 58.57 | 2 | 161.2 | 0.5 | 116.6 | 17.4 |
| 1 −1 14 | 1.5724 | 58.67 | 2 | 114.5 | 0.3 | 68.1 | 5.9 |
| 1 −2 8 | 1.5695 | 58.79 | 2 | 178.6 | 0.6 | 122.7 | 19.2 |
| 2 1 −14 | 1.5675 | 58.87 | 2 | 106.3 | 0.2 | 76.0 | 7.4 |
| 3 2 9 | 1.5526 | 59.49 | 2 | 104.4 | 0.2 | 63.0 | 5.0 |
| 2 1 15 | 1.5429 | 59.90 | 2 | 136.6 | 0.4 | 103.8 | 13.4 |
| 3 3 3 | 1.5415 | 59.96 | 2 | 127.6 | 0.3 | 96.8 | 11.6 |
| −2 1 10 | 1.5381 | 60.11 | 2 | 143.6 | 0.4 | 93.7 | 10.8 |
| 3 1 −9 | 1.5202 | 60.89 | 2 | 138.7 | 0.4 | 80.3 | 7.8 |
| 2 2 −13 | 1.5201 | 60.89 | 2 | 230.3 | 1.0 | 66.6 | 5.4 |
| 1 2 16 | 1.5145 | 61.14 | 2 | 98.2 | 0.2 | 75.1 | 6.8 |
| 2 0 14 | 1.5091 | 61.39 | 2 | 258.7 | 1.2 | 89.0 | 9.5 |
| 2 3 11 | 1.5010 | 61.75 | 2 | 116.3 | 0.2 | 60.8 | 4.4 |
| 0 1 18 | 1.4961 | 61.98 | 2 | 111.7 | 0.2 | 71.5 | 6.0 |
| 2 1 16 | 1.4748 | 62.97 | 2 | 90.6 | 0.1 | 75.0 | 6.5 |
| 3 2 11 | 1.4689 | 63.25 | 2 | 109.2 | 0.2 | 63.4 | 4.6 |
| 2 0 −15 | 1.4605 | 63.66 | 2 | 235.1 | 0.9 | 62.1 | 4.4 |
| 1 0 18 | 1.4572 | 63.82 | 2 | 132.5 | 0.3 | 89.0 | 8.9 |
| 1 1 −18 | 1.4314 | 65.12 | 2 | 172.6 | 0.5 | 125.6 | 17.3 |
| 0 3 10 | 1.4300 | 65.19 | 2 | 55.9 | 0.0 | 64.1 | 4.5 |
| 0 2 −15 | 1.4102 | 66.22 | 2 | 196.9 | 0.6 | 78.1 | 6.5 |
| 2 0 16 | 1.3892 | 67.35 | 2 | 236.8 | 0.8 | 84.8 | 7.5 |
| 2 −2 0 | 1.3858 | 67.54 | 2 | 260.0 | 1.0 | 99.5 | 10.3 |
| 2 −2 2 | 1.3722 | 68.30 | 2 | 212.3 | 0.6 | 65.1 | 4.4 |
| −2 2 4 | 1.3718 | 68.32 | 2 | 195.4 | 0.5 | 67.2 | 4.6 |
| 1 1 −19 | 1.3640 | 68.77 | 2 | 101.8 | 0.1 | 112.9 | 13.0 |
| 2 4 3 | 1.3601 | 68.99 | 2 | 365.0 | 1.9 | 188.0 | 35.8 |
| 0 2 −16 | 1.3537 | 69.37 | 2 | 225.0 | 0.7 | 95.6 | 9.2 |
| 2 0 −17 | 1.3461 | 69.82 | 2 | 232.1 | 0.7 | 75.7 | 5.7 |
| −2 2 6 | 1.3454 | 69.85 | 2 | 200.2 | 0.5 | 76.1 | 5.8 |
| 4 2 1 | 1.3430 | 70.00 | 2 | 135.1 | 0.2 | 68.5 | 4.7 |

### Limits

As a test, six supercells were drawn from the harmonic phonons' own distribution of displacements, with zero-point motion. This is the rms force that the harmonic constants miss in them, as a share of the whole, at the first of 100, 300 and 600 K where it passes 40%. The test's supercell is smaller than the phonons', and has harmonic constants of its own. A large share need not shift an element's mean frequency much.

| T (K) | All atoms of S8 | O | F | Fe | Pd |
| --- | --- | --- | --- | --- | --- |
| 600 | 36% | 31% | 37% | 41% | 27% |

Texture, absorption, anomalous scattering and diffuse scattering are left out. The peaks' angles have no error bar, since the learned potential's relaxed structure is too far from DFT's for their lines to be compared. The neutron pattern is the nuclei's alone, with no magnetic lines. For these phonons DFT's structure of S8 was relaxed afresh in the learned potential, which changed it by 1.5% in volume and up to 0.91 Å in an atom's place. Only the thermal motion and expansion come from the result, which can differ from the search's structure too. For Fe in S8 41% of the rms force isn't harmonic at 600 K, so that element's motion is rough from there. No separate long-range electric term is added to the phonons, so the splitting of longitudinal from transverse optical modes is missing at Γ and rough near it. Fluorescence from Fe would raise the background at this wavelength (copper Kα₁).

Relaxed in the learned potential, S8 has the same structure as S7, with no atom over 0.01 Å from its counterpart. So the thermal motion and expansion here are that one structure's, and can't tell those polymorphs apart.

## Molecular dynamics of Fe5Pd4O2F14, polymorph S8

Classical molecular dynamics in a learned interatomic potential, by velocity Verlet with stochastic rescaling of the velocities and of the cell, which sample the constant-temperature, constant-pressure ensemble. It asks whether the structure survives heat, where it melts, and how its atoms move. The nuclei are classical, which overstates the heat capacity and the expansion of light or stiffly bound atoms near room temperature, and understates their motion. The potential has no explicit electrons or spins. The runs last tens of picoseconds in small boxes, so surviving them shows that nothing happens quickly, and says nothing of slow decomposition.

### The box

Relaxed again in the learned potential, the cell has 50 atoms, with a = 5.392, b = 5.419 and c = 27.741 Å, α = 86.2°, β = 88.0° and γ = 61.6°. Its volume is 14.225 Å³ per atom, 1.5% more than in r²SCAN+rVV10. This is the smallest cell with its shortest edges, and all directions below refer to it.

| Atom | Element | x | y | z |
| --- | --- | --- | --- | --- |
| 1 | O | 0.0882 | 0.3309 | 0.0378 |
| 2 | O | 0.8434 | 0.1117 | 0.4448 |
| 3 | O | 0.1862 | 0.4292 | 0.5347 |
| 4 | O | 0.7561 | 0.0144 | 0.9476 |
| 5 | F | 0.6741 | 0.3389 | 0.2174 |
| 6 | F | 0.7910 | 0.9561 | 0.7152 |
| 7 | F | 0.2809 | 0.9839 | 0.7102 |
| 8 | F | 0.1163 | 0.2588 | 0.8730 |
| 9 | F | 0.2311 | 0.6052 | 0.2788 |
| 10 | F | 0.9165 | 0.3277 | 0.1307 |
| 11 | F | 0.1379 | 0.7489 | 0.6388 |
| 12 | F | 0.6184 | 0.2654 | 0.8582 |
| 13 | F | 0.7500 | 0.5717 | 0.2936 |
| 14 | F | 0.7190 | 0.8200 | 0.2044 |
| 15 | F | 0.0358 | 0.0964 | 0.3527 |
| 16 | F | 0.9131 | 0.8355 | 0.1126 |
| 17 | F | 0.6708 | 0.2079 | 0.6206 |
| 18 | F | 0.3375 | 0.7624 | 0.9221 |
| 19 | F | 0.5113 | 0.1687 | 0.3429 |
| 20 | F | 0.4714 | 0.9957 | 0.7964 |
| 21 | F | 0.2000 | 0.8528 | 0.1897 |
| 22 | F | 0.9604 | 0.4827 | 0.7798 |
| 23 | F | 0.7571 | 0.4801 | 0.6926 |
| 24 | F | 0.5520 | 0.8322 | 0.4205 |
| 25 | F | 0.4425 | 0.5241 | 0.7704 |
| 26 | F | 0.2753 | 0.0866 | 0.2658 |
| 27 | F | 0.0372 | 0.5904 | 0.3705 |
| 28 | F | 0.4025 | 0.5932 | 0.0638 |
| 29 | F | 0.0781 | 0.7452 | 0.8446 |
| 30 | F | 0.1494 | 0.2517 | 0.6239 |
| 31 | F | 0.4787 | 0.6959 | 0.5623 |
| 32 | F | 0.4395 | 0.2549 | 0.1401 |
| 33 | Fe | 0.8021 | 0.9635 | 0.3875 |
| 34 | Fe | 0.1481 | 0.4628 | 0.0956 |
| 35 | Fe | 0.9670 | 0.0133 | 0.8913 |
| 36 | Fe | 0.3182 | 0.4683 | 0.5947 |
| 37 | Fe | 0.1338 | 0.3496 | 0.3155 |
| 38 | Fe | 0.6238 | 0.7374 | 0.7446 |
| 39 | Fe | 0.2900 | 0.3714 | 0.8191 |
| 40 | Fe | 0.8163 | 0.0758 | 0.1677 |
| 41 | Fe | 0.4750 | 0.7127 | 0.2416 |
| 42 | Fe | 0.9636 | 0.1097 | 0.6690 |
| 43 | Pd | 0.9061 | 0.1730 | 0.9957 |
| 44 | Pd | 0.0145 | 0.7712 | 0.4904 |
| 45 | Pd | 0.9055 | 0.6717 | 0.9924 |
| 46 | Pd | 0.0154 | 0.2696 | 0.4900 |
| 47 | Pd | 0.4085 | 0.1741 | 0.9902 |
| 48 | Pd | 0.5159 | 0.7668 | 0.4913 |
| 49 | Pd | 0.5140 | 0.2701 | 0.4896 |
| 50 | Pd | 0.3928 | 0.6766 | 0.9928 |

It was repeated 3×3×1 times, which gives 450 atoms and a box 14.2 Å wide at its narrowest. The time step was 2 fs, set by the lightest atom.

### Heating until it flows

Three independent runs began at 100 K and were heated at 20 K/ps at zero pressure, with the cell free to change size and shape. The first run's table has every element. Each row is a mean over 2 ps. An element's order is the projection of its 20 strongest Bragg amplitudes on those of the crystal at rest, Re Σ F(hkl) F₀(hkl)* / Σ |F₀(hkl)|². Vibration lowers it gently, and melting takes it to 0. Its move is the mean squared shift, in Å², of its atoms' mean positions since two rows before. The order counts as lost from where its mean over the atoms stays under 0.25, which sliding layers or turning groups can bring about too. The box flows from where every element's move stays over 1.5 Å².

| T (K) | Enthalpy (meV/atom) | V (Å³/atom) | O order | F order | Fe order | Pd order | Mean order | O move | F move | Fe move | Pd move |
| --- | --- | --- | --- | --- | --- | --- | --- | --- | --- | --- | --- |
| 120 | 0.0 | 14.373 | 1.00 | 1.00 | 0.99 | 0.99 | 1.00 | 0.00 | 0.00 | 0.00 | 0.00 |
| 160 | 9.8 | 14.387 | 0.99 | 0.99 | 0.99 | 1.00 | 0.99 | 0.00 | 0.00 | 0.00 | 0.00 |
| 200 | 21.6 | 14.385 | 0.99 | 0.98 | 0.98 | 0.99 | 0.98 | 0.00 | 0.00 | 0.00 | 0.00 |
| 240 | 32.2 | 14.410 | 0.99 | 0.98 | 0.98 | 0.98 | 0.98 | 0.00 | 0.00 | 0.00 | 0.00 |
| 280 | 40.5 | 14.408 | 0.98 | 0.97 | 0.98 | 0.99 | 0.98 | 0.00 | 0.00 | 0.00 | 0.00 |
| 320 | 51.9 | 14.504 | 0.98 | 0.96 | 0.97 | 0.99 | 0.97 | 0.01 | 0.01 | 0.00 | 0.01 |
| 360 | 64.8 | 14.569 | 0.98 | 0.95 | 0.97 | 0.98 | 0.96 | 0.00 | 0.01 | 0.00 | 0.00 |
| 400 | 73.3 | 14.671 | 0.97 | 0.95 | 0.96 | 0.97 | 0.96 | 0.00 | 0.02 | 0.00 | 0.00 |
| 440 | 86.2 | 14.691 | 0.96 | 0.93 | 0.95 | 0.98 | 0.95 | 0.01 | 0.03 | 0.00 | 0.01 |
| 480 | 94.0 | 14.657 | 0.97 | 0.95 | 0.96 | 0.98 | 0.96 | 0.00 | 0.01 | 0.00 | 0.00 |
| 520 | 104.6 | 14.656 | 0.98 | 0.91 | 0.95 | 0.94 | 0.93 | 0.01 | 0.03 | 0.01 | 0.01 |
| 560 | 124.2 | 14.869 | 0.96 | 0.87 | 0.95 | 0.94 | 0.90 | 0.01 | 0.05 | 0.01 | 0.01 |
| 600 | 129.9 | 14.830 | 0.94 | 0.85 | 0.95 | 0.92 | 0.89 | 0.02 | 0.08 | 0.01 | 0.02 |
| 640 | 142.0 | 14.853 | 0.95 | 0.87 | 0.94 | 0.96 | 0.90 | 0.00 | 0.02 | 0.00 | 0.00 |
| 680 | 151.0 | 14.708 | 0.95 | 0.87 | 0.94 | 0.95 | 0.91 | 0.01 | 0.05 | 0.01 | 0.01 |
| 720 | 156.2 | 14.834 | 0.93 | 0.82 | 0.93 | 0.93 | 0.87 | 0.01 | 0.01 | 0.00 | 0.01 |
| 760 | 168.0 | 14.903 | 0.95 | 0.81 | 0.93 | 0.92 | 0.86 | 0.01 | 0.05 | 0.01 | 0.00 |
| 800 | 184.9 | 14.798 | 0.94 | 0.83 | 0.94 | 0.92 | 0.87 | 0.01 | 0.05 | 0.01 | 0.01 |
| 840 | 197.8 | 14.909 | 0.93 | 0.81 | 0.93 | 0.91 | 0.86 | 0.00 | 0.01 | 0.00 | 0.00 |
| 880 | 197.1 | 14.856 | 0.94 | 0.85 | 0.94 | 0.93 | 0.89 | 0.01 | 0.02 | 0.00 | 0.00 |
| 920 | 217.1 | 14.896 | 0.93 | 0.81 | 0.92 | 0.92 | 0.86 | 0.00 | 0.02 | 0.00 | 0.00 |
| 960 | 220.6 | 14.885 | 0.93 | 0.79 | 0.92 | 0.89 | 0.84 | 0.00 | 0.02 | 0.00 | 0.00 |
| 1000 | 228.2 | 14.877 | 0.92 | 0.76 | 0.92 | 0.92 | 0.83 | 0.01 | 0.02 | 0.00 | 0.00 |
| 1040 | 248.8 | 14.880 | 0.94 | 0.73 | 0.90 | 0.87 | 0.80 | 0.00 | 0.03 | 0.00 | 0.00 |
| 1080 | 258.0 | 14.918 | 0.92 | 0.73 | 0.90 | 0.87 | 0.80 | 0.00 | 0.02 | 0.00 | 0.00 |
| 1120 | 271.3 | 14.896 | 0.91 | 0.72 | 0.90 | 0.86 | 0.79 | 0.00 | 0.03 | 0.00 | 0.01 |
| 1160 | 286.7 | 14.954 | 0.93 | 0.76 | 0.90 | 0.89 | 0.82 | 0.01 | 0.02 | 0.00 | 0.01 |
| 1200 | 301.4 | 15.033 | 0.93 | 0.75 | 0.90 | 0.89 | 0.82 | 0.01 | 0.03 | 0.01 | 0.01 |
| 1240 | 310.9 | 15.056 | 0.92 | 0.72 | 0.89 | 0.87 | 0.80 | 0.01 | 0.02 | 0.01 | 0.01 |
| 1280 | 329.1 | 15.165 | 0.91 | 0.72 | 0.87 | 0.88 | 0.79 | 0.01 | 0.05 | 0.01 | 0.01 |
| 1320 | 338.9 | 14.997 | 0.91 | 0.65 | 0.85 | 0.81 | 0.74 | 0.01 | 0.15 | 0.02 | 0.01 |
| 1360 | 346.8 | 14.957 | 0.89 | 0.60 | 0.81 | 0.72 | 0.69 | 0.09 | 0.24 | 0.02 | 0.06 |
| 1400 | 374.3 | 15.163 | 0.85 | 0.61 | 0.81 | 0.71 | 0.69 | 0.06 | 0.31 | 0.04 | 0.10 |
| 1440 | 386.3 | 15.158 | 0.82 | 0.50 | 0.74 | 0.48 | 0.57 | 0.24 | 0.19 | 0.06 | 0.32 |
| 1480 | 422.1 | 15.029 | 0.79 | 0.48 | 0.71 | 0.53 | 0.56 | 0.40 | 0.31 | 0.12 | 0.82 |
| 1520 | 443.2 | 14.923 | 0.70 | 0.44 | 0.65 | 0.47 | 0.51 | 0.60 | 0.88 | 0.30 | 1.07 |
| 1560 | 472.0 | 14.995 | 0.59 | 0.35 | 0.57 | 0.39 | 0.42 | 1.84 | 2.09 | 0.52 | 2.89 |
| 1600 | 528.5 | 15.064 | 0.29 | 0.15 | 0.27 | 0.20 | 0.19 | 3.65 | 3.79 | 1.84 | 3.30 |
| 1640 | 584.2 | 15.398 | 0.06 | 0.03 | 0.07 | 0.09 | 0.05 | 6.08 | 7.54 | 4.54 | 6.74 |
| 1680 | 603.2 | 16.009 | -0.02 | 0.01 | 0.00 | 0.05 | 0.01 | 8.86 | 12.44 | 9.14 | 10.80 |
| 1720 | 624.6 | 16.240 | 0.06 | 0.01 | -0.01 | 0.06 | 0.02 | 10.36 | 15.59 | 10.57 | 13.43 |
| 1760 | 644.1 | 16.122 | 0.07 | 0.01 | 0.01 | 0.06 | 0.03 | 8.11 | 15.90 | 9.75 | 10.63 |
| 1800 | 668.6 | 16.043 | 0.02 | 0.00 | 0.00 | 0.04 | 0.01 | 8.90 | 18.22 | 10.06 | 9.81 |

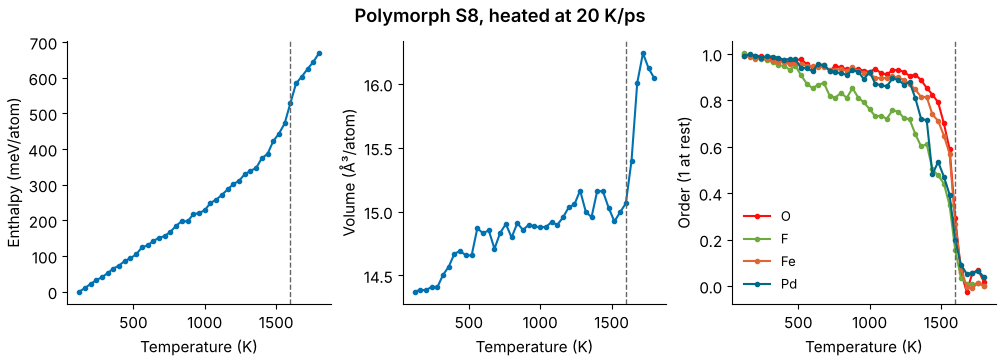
The enthalpy (from the first point), volume and each element's order as polymorph S8 is heated at 20 K/ps in the learned potential. The dashed line, at 1600 K, is where the order's mean over the atoms falls under 0.25 for good.

Heated at 20 K/ps, the crystal lost its order at about 1600 K and flowed from there. A perfect crystal with no surface superheats at this rate, so it would melt below where it flowed.

Another run, with the order's mean over the atoms, and the least move among the elements:

| T (K) | Enthalpy (meV/atom) | V (Å³/atom) | Mean order | Move |
| --- | --- | --- | --- | --- |
| 120 | 0.0 | 14.367 | 1.00 | 0.00 |
| 160 | 10.0 | 14.362 | 0.99 | 0.00 |
| 200 | 21.5 | 14.353 | 0.98 | 0.00 |
| 240 | 29.3 | 14.338 | 0.98 | 0.00 |
| 280 | 41.7 | 14.384 | 0.98 | 0.00 |
| 320 | 53.5 | 14.448 | 0.97 | 0.00 |
| 360 | 65.5 | 14.471 | 0.96 | 0.00 |
| 400 | 75.7 | 14.617 | 0.95 | 0.00 |
| 440 | 85.3 | 14.588 | 0.96 | 0.00 |
| 480 | 97.1 | 14.666 | 0.95 | 0.00 |
| 520 | 103.9 | 14.818 | 0.92 | 0.00 |
| 560 | 115.0 | 14.694 | 0.86 | 0.01 |
| 600 | 129.0 | 14.845 | 0.89 | 0.00 |
| 640 | 141.9 | 14.870 | 0.90 | 0.00 |
| 680 | 152.4 | 14.811 | 0.88 | 0.00 |
| 720 | 161.9 | 14.820 | 0.87 | 0.00 |
| 760 | 173.4 | 14.770 | 0.88 | 0.00 |
| 800 | 181.6 | 14.847 | 0.88 | 0.00 |
| 840 | 195.1 | 14.911 | 0.88 | 0.00 |
| 880 | 203.3 | 14.827 | 0.84 | 0.00 |
| 920 | 218.3 | 14.863 | 0.85 | 0.00 |
| 960 | 228.6 | 14.946 | 0.85 | 0.00 |
| 1000 | 238.5 | 14.869 | 0.82 | 0.00 |
| 1040 | 250.9 | 14.987 | 0.84 | 0.00 |
| 1080 | 262.1 | 14.971 | 0.84 | 0.00 |
| 1120 | 268.8 | 14.973 | 0.84 | 0.00 |
| 1160 | 283.8 | 14.924 | 0.80 | 0.01 |
| 1200 | 293.9 | 14.955 | 0.81 | 0.00 |
| 1240 | 308.6 | 14.915 | 0.78 | 0.02 |
| 1280 | 319.9 | 14.979 | 0.76 | 0.02 |
| 1320 | 332.2 | 15.065 | 0.78 | 0.01 |
| 1360 | 350.2 | 15.108 | 0.77 | 0.02 |
| 1400 | 367.1 | 15.058 | 0.75 | 0.01 |
| 1440 | 388.4 | 15.064 | 0.68 | 0.02 |
| 1480 | 407.9 | 15.016 | 0.64 | 0.04 |
| 1520 | 436.8 | 15.137 | 0.58 | 0.06 |
| 1560 | 456.2 | 14.926 | 0.49 | 0.16 |
| 1600 | 515.1 | 14.882 | 0.25 | 0.44 |
| 1640 | 561.0 | 15.180 | 0.05 | 2.39 |
| 1680 | 597.1 | 15.279 | 0.04 | 4.43 |
| 1720 | 617.4 | 15.609 | 0.02 | 7.44 |
| 1760 | 623.1 | 15.998 | 0.02 | 9.52 |
| 1800 | 661.1 | 16.444 | 0.02 | 9.70 |

Another run, with the order's mean over the atoms, and the least move among the elements:

| T (K) | Enthalpy (meV/atom) | V (Å³/atom) | Mean order | Move |
| --- | --- | --- | --- | --- |
| 120 | 0.0 | 14.320 | 0.99 | 0.00 |
| 160 | 10.5 | 14.368 | 0.99 | 0.00 |
| 200 | 21.3 | 14.386 | 0.99 | 0.00 |
| 240 | 29.9 | 14.368 | 0.98 | 0.00 |
| 280 | 40.7 | 14.430 | 0.98 | 0.00 |
| 320 | 49.3 | 14.447 | 0.97 | 0.00 |
| 360 | 63.5 | 14.458 | 0.97 | 0.00 |
| 400 | 73.9 | 14.428 | 0.96 | 0.00 |
| 440 | 85.1 | 14.639 | 0.97 | 0.00 |
| 480 | 95.6 | 14.679 | 0.94 | 0.00 |
| 520 | 103.0 | 14.737 | 0.92 | 0.00 |
| 560 | 116.5 | 14.759 | 0.92 | 0.00 |
| 600 | 126.9 | 14.742 | 0.91 | 0.00 |
| 640 | 136.8 | 14.801 | 0.90 | 0.00 |
| 680 | 145.8 | 14.802 | 0.90 | 0.00 |
| 720 | 157.4 | 14.857 | 0.87 | 0.00 |
| 760 | 170.8 | 14.874 | 0.89 | 0.00 |
| 800 | 178.6 | 14.862 | 0.88 | 0.00 |
| 840 | 186.5 | 14.866 | 0.89 | 0.00 |
| 880 | 207.9 | 14.828 | 0.86 | 0.00 |
| 920 | 217.6 | 14.958 | 0.87 | 0.00 |
| 960 | 231.0 | 14.979 | 0.87 | 0.00 |
| 1000 | 241.8 | 14.925 | 0.85 | 0.00 |
| 1040 | 243.6 | 14.872 | 0.84 | 0.00 |
| 1080 | 261.1 | 14.991 | 0.84 | 0.00 |
| 1120 | 275.0 | 14.940 | 0.81 | 0.00 |
| 1160 | 280.2 | 14.951 | 0.81 | 0.00 |
| 1200 | 297.2 | 14.962 | 0.78 | 0.00 |
| 1240 | 306.1 | 14.969 | 0.80 | 0.00 |
| 1280 | 322.3 | 14.959 | 0.78 | 0.00 |
| 1320 | 342.3 | 15.159 | 0.76 | 0.01 |
| 1360 | 353.2 | 15.117 | 0.78 | 0.01 |
| 1400 | 364.0 | 14.935 | 0.74 | 0.01 |
| 1440 | 380.0 | 15.085 | 0.72 | 0.02 |
| 1480 | 388.5 | 15.081 | 0.72 | 0.01 |
| 1520 | 405.0 | 15.067 | 0.69 | 0.02 |
| 1560 | 429.5 | 15.027 | 0.65 | 0.05 |
| 1600 | 489.7 | 15.075 | 0.38 | 0.28 |
| 1640 | 531.8 | 14.992 | 0.15 | 1.15 |
| 1680 | 596.6 | 15.440 | 0.06 | 3.32 |
| 1720 | 619.1 | 15.961 | 0.02 | 7.83 |
| 1760 | 643.9 | 16.554 | 0.03 | 10.39 |
| 1800 | 655.7 | 16.590 | 0.02 | 11.64 |
| 1840 | 673.8 | 16.677 | 0.02 | 14.41 |

Read in the same way, the runs give:

| Run | Order lost (K) | Flows (K) |
| --- | --- | --- |
| 1 | 1600 | 1600 |
| 2 | 1640 | 1640 |
| 3 | 1640 | 1680 |

Over 3 independent heating runs the order was lost at 1627 ± 20 K. That error is the runs' scatter, and leaves out the potential's own. It is the standard error of the mean, or half the step between rows if that is larger.

### The crystal beside its own melt

A second copy of the box was melted, and cooled to 1160 K. That melt and the crystal were each followed there for 8 ps at zero pressure. The enthalpy is from the crystal at rest. Errors are from five blocks, and are doubled, since blocks so short are correlated.

|  | Enthalpy (meV/atom) | V (Å³/atom) |
| --- | --- | --- |
| Crystal | 322.0 ± 3.7 | 15.017 ± 0.078 |
| Melt | 430.7 ± 6.8 | 14.892 ± 0.092 |

So the heat of melting at that temperature is 430.7 − 322.0 = 109 ± 8 meV per atom, and the volume changes by 14.892/15.017 − 1 = -1%. A melt that is thick at that temperature may not have had time to settle, which those errors leave out.

A surface takes away the barrier to melting, so such a melt was stacked on a slab of the crystal 29.3 Å thick, cut across the b axis where that leaves the least dipole. That gave 1350 atoms, 44.9 Å long, with two interfaces of 460 Å². Copies settled for 4 ps at each temperature and then ran for 40 ps at zero pressure. Melting takes up heat and freezing gives it out, so the enthalpy shows which side grows. The table has it in meV per atom, from the mean of each run's first three values.

| Time (ps) | 920 K | 1030 K | 1150 K | 1260 K | 1380 K | 1490 K |
| --- | --- | --- | --- | --- | --- | --- |
| 1 | 3.6 | 5.0 | 1.4 | -5.5 | -2.0 | -14.9 |
| 3 | -0.5 | 0.3 | -0.3 | 2.3 | -0.9 | 2.0 |
| 5 | -3.1 | -5.3 | -1.1 | 3.3 | 2.9 | 12.9 |
| 7 | -4.0 | -4.5 | -5.3 | -0.6 | 10.5 | 9.9 |
| 9 | -11.4 | -7.8 | -3.4 | -1.4 | 19.2 | 11.1 |
| 11 | -7.1 | -12.0 | -5.4 | 8.9 | 27.5 | 7.3 |
| 13 | -8.5 | -7.0 | -9.3 | 12.0 | 28.7 | 8.2 |
| 15 | -9.9 | -10.4 | -5.2 | 10.7 | 42.9 | 9.0 |
| 17 | -10.3 | -14.9 | -0.1 | 10.8 | 48.7 | 12.5 |
| 19 | -6.1 | -17.2 | -0.9 | 15.7 | 43.3 | 10.9 |
| 21 | -11.5 | -11.4 | -3.8 | 22.0 | 54.7 | 1.3 |
| 23 | -11.4 | -6.4 | -4.3 | 10.4 | 47.7 | 1.9 |
| 25 | -12.2 | -10.1 | -6.4 | 22.0 | 40.2 | 3.2 |
| 27 | -8.7 | -11.4 | -6.3 | 15.8 | 35.7 | 6.8 |
| 29 | -14.0 | -12.5 | -1.4 | 18.0 | 32.3 | 10.9 |
| 31 | -11.0 | -12.9 | -3.8 | 20.2 | 29.4 | 5.5 |
| 33 | -17.0 | -11.7 | 0.0 | 14.8 | 32.3 | 8.6 |
| 35 | -13.0 | -12.8 | -4.4 | 32.0 | 24.1 | 9.0 |
| 37 | -10.2 | -19.3 | -1.1 | 36.7 | 24.8 | 14.2 |
| 39 | -13.4 | -14.1 | 1.0 | 30.4 | 32.0 | 13.6 |

The mean of the last three values, over the heat of melting of 109 meV per atom, is the run's rise, which is about the share of the box that melted between those times. It misses what melted sooner, so it can be small in a hot run whose slab has gone. Its error is from the scatter between successive values, taken 1.6 times since they are correlated. The table also gives the share of each element's atoms in the slab that ended within 1.5 Å of where they began, and the share of the melt's atoms within 0.7 Å of the crystal's lattice, carried on beyond its faces, at the start and at the end. A run melts if its rise is over 6% and over twice its error. If instead no element kept 30% of its places, its slab counts as gone, by melting while it settled, provided that a colder run melted. Otherwise it has only left its places, as sliding would do too. It grows if half the melt ends on the lattice, or if the enthalpy fell by 6% and the share on the lattice rose by 10 points, since a cold melt also gives out heat by relaxing.

| T (K) | Rise (%) | O kept (%) | F kept (%) | Fe kept (%) | Pd kept (%) | Melt on the lattice (%) | Verdict |
| --- | --- | --- | --- | --- | --- | --- | --- |
| 920 | -11 ± 3 | 97 | 88 | 94 | 91 | 7 to 6 | steady |
| 1030 | -14 ± 3 | 97 | 86 | 95 | 92 | 9 to 7 | steady |
| 1150 | -1 ± 3 | 85 | 72 | 83 | 77 | 10 to 7 | steady |
| 1260 | 30 ± 6 | 31 | 29 | 47 | 20 | 7 to 4 | melts |
| 1380 | 25 ± 6 | 1 | 1 | 2 | 1 | 6 to 4 | melts |
| 1490 | 11 ± 5 | 0 | 1 | 1 | 1 | 5 to 6 | melts |

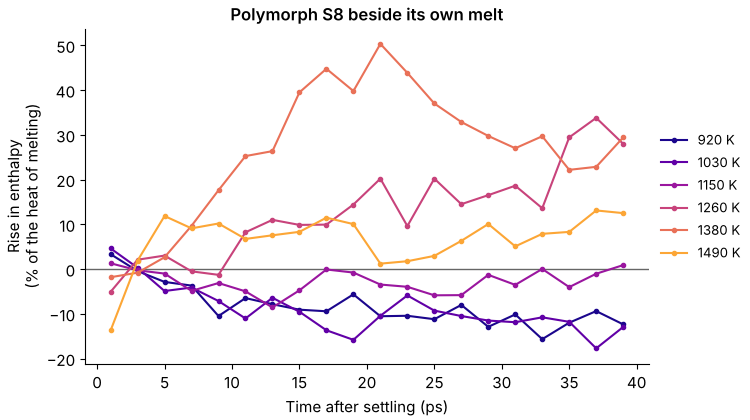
The enthalpy of a box of polymorph S8 and its melt against time, at 6 temperatures, from each run's start and as a share of the heat of melting. A rising line is melting, and a falling one is growth or a relaxing melt. A level line is a slab that neither melts nor grows, or one that has already gone.

Beside its own melt it melted from 1260 K, and at 1150 K did not clearly melt in 40 ps. It was never seen to grow, so the melting point may be well below 1260 K, and below runs in which the slab stood. A complex crystal grows far more slowly than it melts, and a slab this thin can melt a little below the bulk. This is melting to a liquid of the same composition, and a real sample may first split into other compounds, which takes longer than any of these runs.

### Runs at fixed temperatures

Independent runs began from the crystal at rest. Each settled for 10 ps and was measured for 20 ps at zero pressure, and then ran for 20 ps in its mean cell with a weak thermostat, so that the vibrations are undisturbed. The temperatures were chosen from the runs above. The enthalpy is measured from the crystal at rest, and errors are from five blocks.

| T set (K) | T found (K) | Enthalpy (meV/atom) | V (Å³/atom) | a (Å) | b (Å) | c (Å) | α (°) | β (°) | γ (°) |
| --- | --- | --- | --- | --- | --- | --- | --- | --- | --- |
| 300 | 300 | 78.9 ± 0.8 | 14.499 ± 0.022 | 5.394 ± 0.004 | 5.456 ± 0.003 | 28.063 ± 0.044 | 86.11 ± 0.08 | 87.82 ± 0.09 | 61.63 ± 0.04 |
| 500 | 496 | 132.0 ± 1.3 | 14.714 ± 0.023 | 5.398 ± 0.003 | 5.467 ± 0.006 | 28.268 ± 0.050 | 86.16 ± 0.14 | 87.65 ± 0.08 | 62.12 ± 0.08 |
| 725 | 729 | 194.6 ± 2.1 | 14.819 ± 0.010 | 5.408 ± 0.003 | 5.492 ± 0.007 | 28.342 ± 0.011 | 86.36 ± 0.18 | 87.60 ± 0.10 | 61.91 ± 0.10 |
| 950 | 958 | 258.7 ± 1.4 | 14.917 ± 0.014 | 5.413 ± 0.004 | 5.497 ± 0.009 | 28.416 ± 0.031 | 86.05 ± 0.07 | 87.58 ± 0.08 | 62.19 ± 0.16 |
| 1150 | 1150 | 313.7 ± 1.7 | 14.952 ± 0.005 | 5.416 ± 0.007 | 5.515 ± 0.010 | 28.345 ± 0.059 | 86.58 ± 0.09 | 87.51 ± 0.15 | 62.24 ± 0.29 |

A run that is still changing shows a drift. These are successive tenths of each measured stretch, as the enthalpy in meV per atom and V in Å³ per atom.

| Tenth | 300 K | 500 K | 725 K | 950 K | 1150 K |
| --- | --- | --- | --- | --- | --- |
| 1 | 81.9, 14.524 | 130.3, 14.826 | 187.9, 14.837 | 258.9, 14.891 | 305.5, 14.960 |
| 2 | 80.3, 14.565 | 134.0, 14.691 | 190.0, 14.835 | 255.7, 14.922 | 323.5, 14.954 |
| 3 | 78.6, 14.542 | 129.5, 14.676 | 192.4, 14.866 | 261.5, 14.845 | 319.4, 14.899 |
| 4 | 79.6, 14.540 | 128.3, 14.791 | 199.8, 14.826 | 258.3, 14.897 | 319.4, 14.970 |
| 5 | 79.3, 14.521 | 130.6, 14.657 | 197.2, 14.862 | 261.1, 14.971 | 313.9, 14.990 |
| 6 | 78.6, 14.487 | 135.6, 14.603 | 198.6, 14.753 | 262.1, 14.937 | 304.7, 14.928 |
| 7 | 77.7, 14.450 | 130.1, 14.777 | 201.6, 14.786 | 266.0, 14.915 | 305.8, 14.944 |
| 8 | 74.9, 14.399 | 129.5, 14.705 | 197.9, 14.832 | 255.4, 14.931 | 316.8, 14.952 |
| 9 | 78.8, 14.476 | 136.7, 14.694 | 191.8, 14.817 | 255.8, 14.964 | 316.8, 14.949 |
| 10 | 78.9, 14.489 | 135.4, 14.720 | 189.0, 14.773 | 252.1, 14.900 | 311.1, 14.972 |

Straight lines were put through the runs at 300, 500, 725, 950 and 1150 K. They take the two coldest runs, and further ones for as long as the framework stands, no element diffuses and the relaxed frame stays within 3 meV per atom of the coldest's (below). A line's slope is Σ (T − T̄) y / Σ (T − T̄)², where T is the temperature found and Σ (T − T̄)² = 467983 K². With y = ln V, the volume's expansion is 16.247/467983 = 35 ± 6 × 10⁻⁶/K. The same for a, b and c gives 5 ± 1, 12 ± 2 and 12 ± 4 × 10⁻⁶/K. With y the enthalpy in meV, the heat capacity is 129057/467983 = 0.2758 meV/K per atom, or 3.20 ± 0.02 k. The errors are from the blocks' errors, or from the points' scatter about the line where that is larger. These are means over that range with classical nuclei, and a classical harmonic crystal has exactly 3 k.

### Whether it survives

The last frame of each run was relaxed at 0 K, cell and all. A crystal that only vibrated returns to its starting energy, one that gathered defects ends above it, and an end below it is a lower structure or distortion that this box can hold. The framework counts as standing if the order's mean over the atoms is over 0.2 and some element's is over 0.3.

| T (K) | O order | F order | Fe order | Pd order | Mean order | Relaxed energy (meV/atom) | Relaxed V (Å³/atom) | Atoms off their sites |
| --- | --- | --- | --- | --- | --- | --- | --- | --- |
| 300 | 0.99 | 0.98 | 0.98 | 0.98 | 0.98 | 0.0 | 14.214 | 0 |
| 500 | 0.97 | 0.94 | 0.96 | 0.96 | 0.95 | 1.0 | 14.314 | 54 F |
| 725 | 0.94 | 0.81 | 0.93 | 0.93 | 0.87 | 1.6 | 14.415 | 63 F |
| 950 | 0.93 | 0.78 | 0.91 | 0.90 | 0.83 | 1.6 | 14.402 | 63 F |
| 1150 | 0.93 | 0.77 | 0.91 | 0.89 | 0.83 | 1.1 | 14.383 | 49 F |

The framework stood for 50 ps at 300, 500, 725, 950 and 1150 K. Relaxed at 0 K, the last frame from 300 K returned to the starting structure. That from 725 K ended 1.6 meV per atom above the starting structure, with 63 atoms more than 0.7 Å from any starting site of their element, and 500, 950 and 1150 K gave a higher state too. No element's own diffusion was resolved while the framework stood.

### Thermal motion

The atoms' paths were followed over the last 40 ps of each run.

The mean squared displacement of O, in Å²:

| Time (ps) | 300 K | 500 K | 725 K | 950 K | 1150 K |
| --- | --- | --- | --- | --- | --- |
| 0.05 | 0.020 | 0.035 | 0.055 | 0.078 | 0.100 |
| 0.10 | 0.039 | 0.064 | 0.094 | 0.128 | 0.157 |
| 0.15 | 0.042 | 0.071 | 0.107 | 0.153 | 0.191 |
| 0.25 | 0.059 | 0.097 | 0.143 | 0.201 | 0.253 |
| 0.45 | 0.052 | 0.085 | 0.128 | 0.181 | 0.239 |
| 0.75 | 0.050 | 0.080 | 0.123 | 0.155 | 0.200 |
| 1.35 | 0.045 | 0.082 | 0.114 | 0.153 | 0.195 |
| 2.30 | 0.051 | 0.089 | 0.126 | 0.167 | 0.226 |
| 4.00 | 0.049 | 0.091 | 0.118 | 0.163 | 0.214 |
| 6.00 | 0.046 | 0.093 | 0.125 | 0.168 | 0.202 |
| 8.00 | 0.047 | 0.092 | 0.130 | 0.167 | 0.217 |
| 10.00 | 0.048 | 0.090 | 0.122 | 0.162 | 0.210 |
| 12.00 | 0.044 | 0.095 | 0.114 | 0.181 | 0.205 |
| 14.00 | 0.055 | 0.091 | 0.118 | 0.150 | 0.195 |
| 16.00 | 0.048 | 0.090 | 0.119 | 0.162 | 0.225 |

The mean squared displacement of F, in Å²:

| Time (ps) | 300 K | 500 K | 725 K | 950 K | 1150 K |
| --- | --- | --- | --- | --- | --- |
| 0.05 | 0.054 | 0.092 | 0.137 | 0.181 | 0.215 |
| 0.10 | 0.104 | 0.180 | 0.267 | 0.353 | 0.422 |
| 0.15 | 0.113 | 0.205 | 0.304 | 0.408 | 0.493 |
| 0.25 | 0.119 | 0.227 | 0.336 | 0.452 | 0.550 |
| 0.45 | 0.106 | 0.216 | 0.325 | 0.420 | 0.503 |
| 0.75 | 0.109 | 0.224 | 0.322 | 0.401 | 0.484 |
| 1.35 | 0.109 | 0.243 | 0.325 | 0.399 | 0.481 |
| 2.30 | 0.111 | 0.258 | 0.328 | 0.406 | 0.498 |
| 4.00 | 0.109 | 0.273 | 0.323 | 0.403 | 0.494 |
| 6.00 | 0.112 | 0.291 | 0.328 | 0.410 | 0.473 |
| 8.00 | 0.110 | 0.288 | 0.332 | 0.402 | 0.508 |
| 10.00 | 0.112 | 0.285 | 0.340 | 0.400 | 0.481 |
| 12.00 | 0.109 | 0.277 | 0.332 | 0.389 | 0.499 |
| 14.00 | 0.109 | 0.262 | 0.305 | 0.397 | 0.478 |
| 16.00 | 0.105 | 0.284 | 0.337 | 0.402 | 0.504 |

The mean squared displacement of Fe, in Å²:

| Time (ps) | 300 K | 500 K | 725 K | 950 K | 1150 K |
| --- | --- | --- | --- | --- | --- |
| 0.05 | 0.019 | 0.032 | 0.048 | 0.065 | 0.077 |
| 0.10 | 0.032 | 0.054 | 0.081 | 0.112 | 0.138 |
| 0.15 | 0.040 | 0.068 | 0.101 | 0.140 | 0.174 |
| 0.25 | 0.046 | 0.078 | 0.115 | 0.163 | 0.203 |
| 0.45 | 0.036 | 0.061 | 0.097 | 0.136 | 0.177 |
| 0.75 | 0.039 | 0.065 | 0.101 | 0.138 | 0.178 |
| 1.35 | 0.037 | 0.063 | 0.091 | 0.128 | 0.161 |
| 2.30 | 0.038 | 0.067 | 0.100 | 0.136 | 0.178 |
| 4.00 | 0.038 | 0.068 | 0.092 | 0.133 | 0.174 |
| 6.00 | 0.037 | 0.070 | 0.099 | 0.134 | 0.166 |
| 8.00 | 0.037 | 0.068 | 0.098 | 0.130 | 0.187 |
| 10.00 | 0.038 | 0.072 | 0.096 | 0.128 | 0.163 |
| 12.00 | 0.037 | 0.071 | 0.095 | 0.132 | 0.182 |
| 14.00 | 0.038 | 0.064 | 0.090 | 0.125 | 0.170 |
| 16.00 | 0.035 | 0.067 | 0.101 | 0.132 | 0.174 |

The mean squared displacement of Pd, in Å²:

| Time (ps) | 300 K | 500 K | 725 K | 950 K | 1150 K |
| --- | --- | --- | --- | --- | --- |
| 0.05 | 0.014 | 0.024 | 0.035 | 0.047 | 0.056 |
| 0.10 | 0.035 | 0.060 | 0.088 | 0.124 | 0.148 |
| 0.15 | 0.045 | 0.078 | 0.117 | 0.170 | 0.208 |
| 0.25 | 0.047 | 0.082 | 0.124 | 0.190 | 0.248 |
| 0.45 | 0.050 | 0.083 | 0.123 | 0.181 | 0.239 |
| 0.75 | 0.048 | 0.076 | 0.114 | 0.148 | 0.195 |
| 1.35 | 0.040 | 0.075 | 0.103 | 0.145 | 0.189 |
| 2.30 | 0.045 | 0.082 | 0.117 | 0.162 | 0.225 |
| 4.00 | 0.044 | 0.085 | 0.110 | 0.156 | 0.209 |
| 6.00 | 0.043 | 0.085 | 0.112 | 0.158 | 0.201 |
| 8.00 | 0.041 | 0.084 | 0.116 | 0.160 | 0.223 |
| 10.00 | 0.043 | 0.082 | 0.106 | 0.155 | 0.207 |
| 12.00 | 0.041 | 0.085 | 0.104 | 0.168 | 0.197 |
| 14.00 | 0.050 | 0.082 | 0.107 | 0.150 | 0.193 |
| 16.00 | 0.040 | 0.083 | 0.116 | 0.155 | 0.225 |

U is the variance of an atom's position along one direction, for the atoms that kept to one site, with their mean position over each picosecond within 1 Å of it, and B = 8π²U is the thermal factor that diffraction would measure. Their errors are from the scatter among copies of one site, and from how far the run was off its temperature, and are doubled, since the copies don't move independently. The counts and the furthest move compare an atom's mean position in the last picosecond with that in the first, so they leave out vibration and fast turning. D is a sixth of the slope of the mean squared displacement, between a tenth and four tenths of the run. It is resolved if it's over three times its error, from resampling the atoms, and ten atoms went beyond 2 Å, or if it's over twice its error and five went beyond 6 Å. The element then diffuses if two went beyond 6 Å, and otherwise D is an upper limit. Short of that, it changes place if any atom went beyond 2 Å, and strays if over a quarter of its atoms didn't keep to one site. Otherwise it vibrates, off its site if half its atoms ended over 0.5 Å from any.

| T (K) | Element | Atoms | Kept one site | Median from a site (Å) | U (Å²) | B (Å²) | Over 2 Å | Over 6 Å | Furthest (Å) | D (cm²/s) | Verdict |
| --- | --- | --- | --- | --- | --- | --- | --- | --- | --- | --- | --- |
| 300 | O | 36 | 36 | 0.05 | 0.0081 ± 0.0001 | 0.64 ± 0.01 | 0 | 0 | 0.1 | not resolved | vibrates |
| 300 | F | 252 | 252 | 0.09 | 0.0183 ± 0.0002 | 1.44 ± 0.02 | 0 | 0 | 0.6 | not resolved | vibrates |
| 300 | Fe | 90 | 90 | 0.03 | 0.0062 ± 0.0001 | 0.49 ± 0.01 | 0 | 0 | 0.1 | not resolved | vibrates |
| 300 | Pd | 72 | 72 | 0.04 | 0.0072 ± 0.0001 | 0.57 ± 0.01 | 0 | 0 | 0.1 | not resolved | vibrates |
| 500 | O | 36 | 36 | 0.16 | 0.0149 ± 0.0003 | 1.17 ± 0.02 | 0 | 0 | 0.1 | not resolved | vibrates |
| 500 | F | 252 | 251 | 0.22 | 0.0445 ± 0.0007 | 3.52 ± 0.05 | 0 | 0 | 0.5 | not resolved | vibrates |
| 500 | Fe | 90 | 90 | 0.07 | 0.0111 ± 0.0002 | 0.88 ± 0.01 | 0 | 0 | 0.1 | not resolved | vibrates |
| 500 | Pd | 72 | 72 | 0.15 | 0.0137 ± 0.0002 | 1.08 ± 0.02 | 0 | 0 | 0.1 | not resolved | vibrates |
| 725 | O | 36 | 36 | 0.28 | 0.0200 ± 0.0004 | 1.58 ± 0.03 | 0 | 0 | 0.2 | not resolved | vibrates |
| 725 | F | 252 | 252 | 0.48 | 0.0548 ± 0.0006 | 4.33 ± 0.05 | 0 | 0 | 0.6 | not resolved | vibrates |
| 725 | Fe | 90 | 90 | 0.12 | 0.0161 ± 0.0002 | 1.27 ± 0.02 | 0 | 0 | 0.2 | not resolved | vibrates |
| 725 | Pd | 72 | 72 | 0.27 | 0.0183 ± 0.0003 | 1.45 ± 0.02 | 0 | 0 | 0.2 | not resolved | vibrates |
| 950 | O | 36 | 36 | 0.28 | 0.0271 ± 0.0006 | 2.14 ± 0.05 | 0 | 0 | 0.2 | not resolved | vibrates |
| 950 | F | 252 | 252 | 0.47 | 0.0674 ± 0.0012 | 5.32 ± 0.09 | 0 | 0 | 0.4 | not resolved | vibrates |
| 950 | Fe | 90 | 90 | 0.09 | 0.0222 ± 0.0004 | 1.75 ± 0.03 | 0 | 0 | 0.2 | not resolved | vibrates |
| 950 | Pd | 72 | 72 | 0.27 | 0.0261 ± 0.0007 | 2.06 ± 0.06 | 0 | 0 | 0.6 | not resolved | vibrates |
| 1150 | O | 36 | 36 | 0.24 | 0.0351 ± 0.0006 | 2.77 ± 0.05 | 0 | 0 | 0.2 | not resolved | vibrates |
| 1150 | F | 252 | 250 | 0.35 | 0.0808 ± 0.0005 | 6.38 ± 0.04 | 0 | 0 | 0.4 | not resolved | vibrates |
| 1150 | Fe | 90 | 90 | 0.10 | 0.0283 ± 0.0003 | 2.24 ± 0.02 | 0 | 0 | 0.2 | not resolved | vibrates |
| 1150 | Pd | 72 | 71 | 0.23 | 0.0346 ± 0.0010 | 2.73 ± 0.08 | 0 | 0 | 0.2 | not resolved | vibrates |

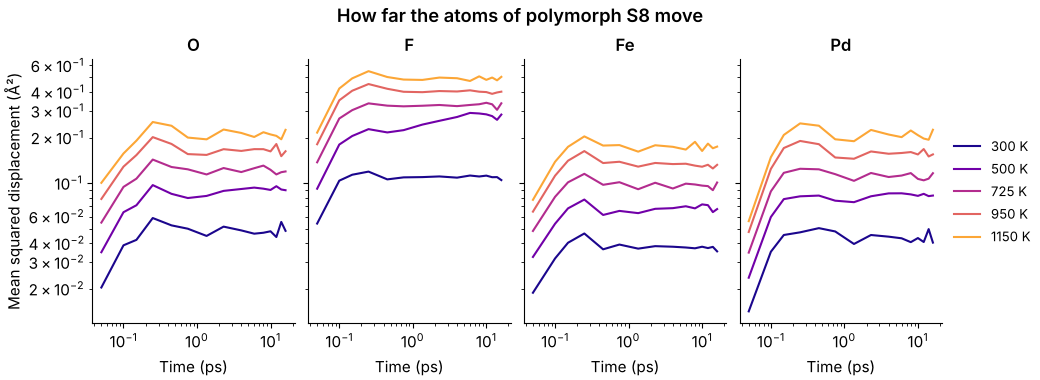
Each element's mean squared displacement against time in polymorph S8, with no defects put in. A level line is bounded motion, such as vibration or a group's turning, and one that keeps rising is hopping, diffusion or the sliding of layers or chains.

### Radial distributions

g(r) is the density of one element's atoms at a distance r from another's, over their mean density. It was gathered in the mean cell in steps of 0.05 Å, and is printed in steps of 0.1 Å from the first that isn't empty.

At 300 K:

| r (Å) | O–O | O–F | O–Fe | O–Pd | F–F | F–Fe | F–Pd | Fe–Fe | Fe–Pd | Pd–Pd |
| --- | --- | --- | --- | --- | --- | --- | --- | --- | --- | --- |
| 1.75 | 0 | 0 | 0.16 | 0 | 0 | 0.21 | 0 | 0 | 0 | 0 |
| 1.85 | 0 | 0 | 8.08 | 0.41 | 0 | 8.77 | 0.04 | 0 | 0 | 0 |
| 1.95 | 0 | 0 | 7.22 | 21.12 | 0 | 15.74 | 1.19 | 0 | 0 | 0 |
| 2.05 | 0 | 0 | 0.48 | 28.39 | 0 | 3.69 | 1.20 | 0 | 0 | 0 |
| 2.15 | 0 | 0 | 0.01 | 3.21 | 0 | 0.23 | 0.12 | 0 | 0 | 0 |
| 2.25 | 0 | 0 | 0 | 0.09 | 0 | 0.02 | 0 | 0 | 0 | 0 |
| 2.35 | 0 | 0 | 0 | 0 | 0.03 | 0 | 0 | 0 | 0 | 0 |
| 2.45 | 0 | 0.06 | 0 | 0 | 0.47 | 0 | 0 | 0 | 0 | 0.02 |
| 2.55 | 0 | 0.51 | 0 | 0 | 2.14 | 0 | 0 | 0 | 0 | 2.41 |
| 2.65 | 0 | 1.48 | 0 | 0 | 4.82 | 0 | 0 | 0 | 0 | 17.58 |
| 2.75 | 0 | 1.77 | 0 | 0 | 5.31 | 0 | 0 | 0 | 0 | 26.01 |
| 2.85 | 0 | 1.16 | 0 | 0 | 3.27 | 0 | 0.05 | 0 | 0.03 | 10.36 |
| 2.95 | 0 | 0.42 | 0 | 0.03 | 1.42 | 0 | 0.24 | 0 | 0.30 | 1.36 |
| 3.05 | 0 | 0.19 | 0 | 0.25 | 0.72 | 0 | 0.60 | 0 | 0.91 | 0.07 |
| 3.15 | 0 | 0.49 | 0 | 1.46 | 0.61 | 0 | 0.83 | 0 | 1.33 | 0.01 |
| 3.25 | 0 | 1.31 | 0 | 3.34 | 0.58 | 0 | 0.76 | 0 | 1.37 | 0 |
| 3.35 | 0 | 1.77 | 0 | 4.68 | 0.51 | 0.01 | 0.70 | 0 | 1.29 | 0 |
| 3.45 | 0 | 1.65 | 0 | 4.97 | 0.43 | 0.05 | 0.78 | 0.03 | 0.99 | 0 |
| 3.55 | 0 | 0.98 | 0 | 3.07 | 0.33 | 0.14 | 0.93 | 0.44 | 1.01 | 0 |
| 3.65 | 0 | 0.60 | 0 | 0.92 | 0.32 | 0.35 | 0.89 | 2.81 | 0.58 | 0 |
| 3.75 | 0 | 0.47 | 0 | 0.09 | 0.69 | 0.78 | 0.71 | 8.75 | 0.59 | 0 |
| 3.85 | 1.07 | 0.37 | 0 | 0.01 | 1.55 | 1.50 | 0.57 | 6.51 | 1.05 | 0 |
| 3.95 | 9.11 | 0.27 | 0 | 0.03 | 1.36 | 2.33 | 0.52 | 0.89 | 0.37 | 0 |
| 4.05 | 12.26 | 0.19 | 0.08 | 0.33 | 0.96 | 2.79 | 0.57 | 0.02 | 0.13 | 0 |
| 4.15 | 3.87 | 0.25 | 0.36 | 1.64 | 0.90 | 2.69 | 0.67 | 0 | 0.21 | 0 |
| 4.25 | 0.33 | 0.49 | 1.01 | 4.90 | 1.00 | 2.48 | 0.67 | 0 | 0.35 | 0 |
| 4.35 | 0.05 | 0.85 | 1.11 | 7.68 | 1.12 | 2.45 | 0.65 | 0 | 0.49 | 0.01 |
| 4.45 | 0 | 1.03 | 0.51 | 5.88 | 1.18 | 2.26 | 0.65 | 0 | 0.60 | 0.23 |
| 4.55 | 0 | 1.04 | 0.36 | 2.02 | 1.16 | 1.71 | 0.61 | 0 | 0.86 | 1.83 |
| 4.65 | 0 | 1.07 | 0.68 | 0.27 | 1.11 | 0.98 | 0.62 | 0 | 1.12 | 5.12 |
| 4.75 | 0 | 0.95 | 1.33 | 0.03 | 1.07 | 0.48 | 0.76 | 0.01 | 1.20 | 6.76 |
| 4.85 | 0 | 0.69 | 1.74 | 0 | 1.04 | 0.23 | 0.90 | 0.08 | 1.14 | 4.22 |
| 4.95 | 0 | 0.43 | 1.95 | 0 | 0.96 | 0.18 | 0.96 | 0.44 | 1.01 | 1.04 |
| 5.05 | 0.05 | 0.32 | 2.40 | 0 | 0.93 | 0.26 | 0.99 | 1.11 | 0.67 | 0.08 |
| 5.15 | 0.46 | 0.42 | 2.43 | 0 | 1.05 | 0.49 | 0.99 | 1.92 | 0.53 | 0.05 |
| 5.25 | 2.59 | 0.64 | 1.74 | 0 | 1.32 | 0.70 | 1.04 | 2.95 | 0.88 | 0.86 |
| 5.35 | 6.06 | 0.88 | 0.99 | 0.01 | 1.62 | 0.92 | 1.04 | 3.98 | 1.32 | 3.05 |
| 5.45 | 8.38 | 1.11 | 0.56 | 0.17 | 1.69 | 1.16 | 0.96 | 4.20 | 1.37 | 5.11 |
| 5.55 | 6.94 | 1.19 | 0.45 | 0.74 | 1.55 | 1.53 | 0.83 | 2.98 | 1.09 | 3.73 |
| 5.65 | 3.32 | 1.12 | 0.47 | 1.88 | 1.30 | 2.14 | 0.76 | 1.27 | 0.87 | 1.41 |
| 5.75 | 1.02 | 1.02 | 0.77 | 2.70 | 1.03 | 2.17 | 0.78 | 0.26 | 1.08 | 0.25 |
| 5.85 | 0.14 | 0.91 | 1.03 | 3.14 | 0.82 | 1.48 | 0.82 | 0.03 | 1.24 | 0.02 |
| 5.95 | 0 | 0.94 | 0.78 | 2.63 | 0.71 | 1.04 | 0.93 | 0.05 | 1.09 | 0 |

At 500 K:

| r (Å) | O–O | O–F | O–Fe | O–Pd | F–F | F–Fe | F–Pd | Fe–Fe | Fe–Pd | Pd–Pd |
| --- | --- | --- | --- | --- | --- | --- | --- | --- | --- | --- |
| 1.75 | 0 | 0 | 0.63 | 0 | 0 | 0.64 | 0 | 0 | 0 | 0 |
| 1.85 | 0 | 0 | 7.83 | 1.38 | 0 | 9.15 | 0.11 | 0 | 0 | 0 |
| 1.95 | 0 | 0 | 6.56 | 21.12 | 0 | 13.50 | 1.16 | 0 | 0 | 0 |
| 2.05 | 0 | 0 | 1.11 | 25.43 | 0 | 4.75 | 1.06 | 0 | 0 | 0 |
| 2.15 | 0 | 0 | 0.05 | 5.48 | 0 | 0.79 | 0.22 | 0 | 0 | 0 |
| 2.25 | 0 | 0 | 0.01 | 0.42 | 0.02 | 0.09 | 0.03 | 0 | 0 | 0 |
| 2.35 | 0 | 0.02 | 0 | 0.04 | 0.21 | 0.01 | 0.01 | 0 | 0 | 0 |
| 2.45 | 0 | 0.16 | 0 | 0.01 | 0.98 | 0 | 0 | 0 | 0 | 0.33 |
| 2.55 | 0 | 0.68 | 0 | 0 | 2.56 | 0 | 0 | 0 | 0 | 4.10 |
| 2.65 | 0 | 1.24 | 0 | 0 | 4.12 | 0 | 0.01 | 0 | 0 | 16.45 |
| 2.75 | 0 | 1.55 | 0 | 0.01 | 4.31 | 0 | 0.03 | 0 | 0 | 20.45 |
| 2.85 | 0 | 1.14 | 0 | 0 | 3.19 | 0 | 0.12 | 0 | 0.05 | 12.23 |
| 2.95 | 0 | 0.64 | 0 | 0.12 | 1.82 | 0 | 0.30 | 0 | 0.24 | 3.80 |
| 3.05 | 0 | 0.46 | 0 | 0.65 | 0.93 | 0 | 0.57 | 0 | 0.61 | 0.75 |
| 3.15 | 0 | 0.75 | 0 | 1.74 | 0.53 | 0 | 0.71 | 0 | 1.48 | 0.10 |
| 3.25 | 0 | 1.26 | 0 | 3.26 | 0.42 | 0.01 | 0.73 | 0 | 1.66 | 0.01 |
| 3.35 | 0 | 1.53 | 0 | 3.92 | 0.41 | 0.02 | 0.74 | 0 | 1.32 | 0 |
| 3.45 | 0 | 1.26 | 0 | 3.98 | 0.41 | 0.06 | 0.75 | 0.07 | 0.96 | 0 |
| 3.55 | 0 | 0.92 | 0 | 3.20 | 0.43 | 0.13 | 0.79 | 0.48 | 0.87 | 0 |
| 3.65 | 0 | 0.59 | 0 | 1.52 | 0.52 | 0.29 | 0.79 | 2.46 | 0.67 | 0 |
| 3.75 | 0.05 | 0.41 | 0 | 0.48 | 0.89 | 0.64 | 0.73 | 6.97 | 0.72 | 0 |
| 3.85 | 1.86 | 0.35 | 0 | 0.12 | 1.40 | 1.12 | 0.64 | 6.81 | 0.82 | 0 |
| 3.95 | 8.91 | 0.31 | 0.01 | 0.11 | 1.31 | 1.77 | 0.56 | 2.35 | 0.44 | 0 |
| 4.05 | 10.53 | 0.36 | 0.08 | 0.51 | 0.98 | 2.49 | 0.57 | 0.33 | 0.16 | 0 |
| 4.15 | 4.60 | 0.44 | 0.35 | 2.05 | 0.88 | 2.96 | 0.65 | 0.02 | 0.14 | 0 |
| 4.25 | 0.87 | 0.62 | 0.71 | 4.54 | 0.95 | 3.13 | 0.70 | 0 | 0.27 | 0 |
| 4.35 | 0.17 | 0.72 | 0.91 | 6.26 | 1.08 | 2.87 | 0.77 | 0 | 0.48 | 0.07 |
| 4.45 | 0.02 | 0.87 | 0.73 | 5.40 | 1.17 | 2.35 | 0.70 | 0 | 0.70 | 0.60 |
| 4.55 | 0.01 | 0.89 | 0.43 | 2.85 | 1.24 | 1.65 | 0.64 | 0 | 0.88 | 2.12 |
| 4.65 | 0.01 | 0.83 | 0.55 | 1.01 | 1.24 | 0.97 | 0.69 | 0.01 | 0.98 | 4.30 |
| 4.75 | 0 | 0.73 | 0.96 | 0.21 | 1.17 | 0.52 | 0.81 | 0.04 | 1.13 | 5.20 |
| 4.85 | 0 | 0.69 | 1.73 | 0.03 | 1.15 | 0.28 | 0.93 | 0.15 | 1.13 | 4.20 |
| 4.95 | 0.06 | 0.63 | 2.37 | 0 | 1.07 | 0.19 | 0.94 | 0.42 | 1.03 | 2.15 |
| 5.05 | 0.19 | 0.70 | 2.58 | 0 | 1.04 | 0.27 | 0.92 | 0.89 | 0.87 | 0.64 |
| 5.15 | 1.13 | 0.76 | 2.36 | 0 | 1.09 | 0.41 | 0.95 | 1.69 | 0.81 | 0.36 |
| 5.25 | 2.90 | 0.80 | 1.78 | 0.01 | 1.22 | 0.61 | 0.95 | 2.72 | 0.89 | 1.18 |
| 5.35 | 5.19 | 0.91 | 0.96 | 0.08 | 1.30 | 0.82 | 0.96 | 3.79 | 1.11 | 2.83 |
| 5.45 | 6.58 | 0.98 | 0.47 | 0.33 | 1.30 | 1.09 | 0.86 | 3.79 | 1.16 | 3.91 |
| 5.55 | 5.80 | 1.00 | 0.30 | 0.95 | 1.25 | 1.41 | 0.77 | 2.95 | 1.11 | 3.24 |
| 5.65 | 3.96 | 0.99 | 0.52 | 1.76 | 1.14 | 1.93 | 0.76 | 1.72 | 1.04 | 1.99 |
| 5.75 | 2.28 | 0.90 | 0.91 | 2.26 | 1.03 | 2.12 | 0.79 | 0.84 | 1.09 | 0.88 |
| 5.85 | 0.77 | 0.89 | 1.21 | 2.56 | 0.98 | 1.75 | 0.89 | 0.24 | 1.12 | 0.27 |
| 5.95 | 0.28 | 0.93 | 1.00 | 2.25 | 0.96 | 1.29 | 0.98 | 0.09 | 1.04 | 0.04 |

At 725 K:

| r (Å) | O–O | O–F | O–Fe | O–Pd | F–F | F–Fe | F–Pd | Fe–Fe | Fe–Pd | Pd–Pd |
| --- | --- | --- | --- | --- | --- | --- | --- | --- | --- | --- |
| 1.65 | 0 | 0 | 0.01 | 0 | 0 | 0.01 | 0 | 0 | 0 | 0 |
| 1.75 | 0 | 0 | 1.40 | 0.01 | 0 | 1.45 | 0 | 0 | 0 | 0 |
| 1.85 | 0 | 0 | 6.93 | 2.53 | 0 | 8.92 | 0.20 | 0 | 0 | 0 |
| 1.95 | 0 | 0 | 5.90 | 19.67 | 0 | 11.56 | 1.10 | 0 | 0 | 0 |
| 2.05 | 0 | 0 | 1.78 | 22.79 | 0 | 5.18 | 0.91 | 0 | 0 | 0 |
| 2.15 | 0 | 0 | 0.19 | 7.35 | 0.01 | 1.48 | 0.29 | 0 | 0 | 0 |
| 2.25 | 0 | 0 | 0.03 | 1.36 | 0.09 | 0.30 | 0.08 | 0 | 0 | 0 |
| 2.35 | 0 | 0.05 | 0 | 0.15 | 0.47 | 0.07 | 0.01 | 0 | 0 | 0.02 |
| 2.45 | 0 | 0.29 | 0 | 0.04 | 1.31 | 0.01 | 0 | 0 | 0 | 0.71 |
| 2.55 | 0 | 0.72 | 0 | 0 | 2.58 | 0 | 0.01 | 0 | 0 | 5.40 |
| 2.65 | 0 | 1.18 | 0 | 0 | 3.59 | 0 | 0.02 | 0 | 0 | 14.79 |
| 2.75 | 0 | 1.37 | 0 | 0 | 3.75 | 0 | 0.07 | 0 | 0.02 | 18.13 |
| 2.85 | 0 | 1.11 | 0 | 0.04 | 3.01 | 0 | 0.19 | 0 | 0.10 | 12.35 |
| 2.95 | 0 | 0.74 | 0 | 0.22 | 1.93 | 0 | 0.36 | 0 | 0.22 | 5.22 |
| 3.05 | 0 | 0.64 | 0 | 0.71 | 1.14 | 0 | 0.50 | 0 | 0.70 | 1.40 |
| 3.15 | 0 | 0.90 | 0 | 1.88 | 0.69 | 0 | 0.68 | 0 | 1.20 | 0.23 |
| 3.25 | 0 | 1.14 | 0 | 2.89 | 0.47 | 0.02 | 0.71 | 0 | 1.50 | 0.07 |
| 3.35 | 0 | 1.30 | 0 | 3.86 | 0.44 | 0.04 | 0.71 | 0.02 | 1.34 | 0 |
| 3.45 | 0 | 1.16 | 0 | 3.73 | 0.43 | 0.08 | 0.71 | 0.12 | 1.01 | 0 |
| 3.55 | 0 | 0.88 | 0 | 2.90 | 0.46 | 0.16 | 0.74 | 0.68 | 0.88 | 0 |
| 3.65 | 0.01 | 0.64 | 0 | 1.78 | 0.61 | 0.32 | 0.75 | 2.72 | 0.77 | 0 |
| 3.75 | 0.27 | 0.45 | 0 | 0.75 | 0.94 | 0.64 | 0.74 | 6.03 | 0.78 | 0 |
| 3.85 | 2.50 | 0.36 | 0 | 0.30 | 1.27 | 1.13 | 0.62 | 6.13 | 0.78 | 0 |
| 3.95 | 7.97 | 0.33 | 0.03 | 0.29 | 1.28 | 1.72 | 0.58 | 3.00 | 0.46 | 0 |
| 4.05 | 9.09 | 0.41 | 0.10 | 0.79 | 1.02 | 2.35 | 0.60 | 0.70 | 0.20 | 0 |
| 4.15 | 4.87 | 0.50 | 0.31 | 2.18 | 0.91 | 2.84 | 0.64 | 0.13 | 0.19 | 0 |
| 4.25 | 1.77 | 0.62 | 0.59 | 4.08 | 0.96 | 3.02 | 0.73 | 0.03 | 0.27 | 0.03 |
| 4.35 | 0.48 | 0.76 | 0.81 | 5.51 | 1.03 | 2.84 | 0.73 | 0 | 0.44 | 0.15 |
| 4.45 | 0.12 | 0.79 | 0.75 | 4.85 | 1.14 | 2.33 | 0.76 | 0 | 0.68 | 0.74 |
| 4.55 | 0.02 | 0.77 | 0.56 | 3.23 | 1.20 | 1.66 | 0.72 | 0 | 0.82 | 2.08 |
| 4.65 | 0 | 0.77 | 0.60 | 1.44 | 1.25 | 1.08 | 0.74 | 0.02 | 1.05 | 3.91 |
| 4.75 | 0 | 0.74 | 0.96 | 0.52 | 1.23 | 0.64 | 0.82 | 0.07 | 1.09 | 4.73 |
| 4.85 | 0.05 | 0.69 | 1.53 | 0.12 | 1.18 | 0.37 | 0.88 | 0.19 | 1.09 | 4.02 |
| 4.95 | 0.10 | 0.72 | 2.17 | 0.02 | 1.12 | 0.26 | 0.91 | 0.43 | 0.99 | 2.47 |
| 5.05 | 0.53 | 0.78 | 2.47 | 0 | 1.09 | 0.29 | 0.90 | 0.96 | 0.95 | 1.08 |
| 5.15 | 1.20 | 0.84 | 2.46 | 0.01 | 1.13 | 0.41 | 0.92 | 1.71 | 0.86 | 0.60 |
| 5.25 | 2.91 | 0.87 | 1.84 | 0.04 | 1.18 | 0.61 | 0.89 | 2.60 | 0.91 | 1.27 |
| 5.35 | 4.51 | 0.92 | 1.11 | 0.15 | 1.18 | 0.79 | 0.92 | 3.35 | 1.00 | 2.56 |
| 5.45 | 5.80 | 0.94 | 0.58 | 0.44 | 1.20 | 1.06 | 0.86 | 3.51 | 1.09 | 3.40 |
| 5.55 | 5.70 | 0.94 | 0.39 | 0.92 | 1.16 | 1.40 | 0.80 | 3.05 | 1.10 | 3.16 |
| 5.65 | 4.26 | 0.91 | 0.59 | 1.57 | 1.12 | 1.79 | 0.79 | 1.94 | 1.06 | 2.18 |
| 5.75 | 2.33 | 0.89 | 0.92 | 2.14 | 1.04 | 1.97 | 0.80 | 1.01 | 1.11 | 1.15 |
| 5.85 | 1.16 | 0.87 | 1.09 | 2.32 | 1.03 | 1.75 | 0.90 | 0.40 | 1.10 | 0.42 |
| 5.95 | 0.49 | 0.92 | 1.02 | 2.23 | 1.02 | 1.38 | 0.97 | 0.19 | 0.99 | 0.10 |

At 950 K:

| r (Å) | O–O | O–F | O–Fe | O–Pd | F–F | F–Fe | F–Pd | Fe–Fe | Fe–Pd | Pd–Pd |
| --- | --- | --- | --- | --- | --- | --- | --- | --- | --- | --- |
| 1.65 | 0 | 0 | 0.02 | 0 | 0 | 0.06 | 0 | 0 | 0 | 0 |
| 1.75 | 0 | 0 | 1.79 | 0.05 | 0 | 1.83 | 0 | 0 | 0 | 0 |
| 1.85 | 0 | 0 | 6.03 | 3.65 | 0 | 8.67 | 0.20 | 0 | 0 | 0 |
| 1.95 | 0 | 0 | 5.77 | 17.81 | 0 | 10.20 | 0.99 | 0 | 0 | 0 |
| 2.05 | 0 | 0 | 1.98 | 21.01 | 0 | 5.41 | 0.85 | 0 | 0 | 0 |
| 2.15 | 0 | 0 | 0.53 | 8.39 | 0.02 | 1.93 | 0.38 | 0 | 0 | 0 |
| 2.25 | 0 | 0.01 | 0.11 | 2.13 | 0.17 | 0.59 | 0.11 | 0 | 0 | 0.01 |
| 2.35 | 0 | 0.08 | 0.01 | 0.56 | 0.61 | 0.15 | 0.04 | 0 | 0 | 0.10 |
| 2.45 | 0 | 0.33 | 0 | 0.10 | 1.48 | 0.05 | 0.01 | 0 | 0 | 1.38 |
| 2.55 | 0 | 0.74 | 0 | 0.03 | 2.57 | 0.02 | 0.02 | 0 | 0 | 6.10 |
| 2.65 | 0 | 1.16 | 0 | 0.01 | 3.25 | 0.01 | 0.05 | 0 | 0.01 | 13.44 |
| 2.75 | 0 | 1.20 | 0 | 0.05 | 3.26 | 0 | 0.11 | 0 | 0.04 | 15.98 |
| 2.85 | 0 | 1.00 | 0 | 0.15 | 2.86 | 0 | 0.23 | 0 | 0.13 | 11.69 |
| 2.95 | 0 | 0.86 | 0 | 0.41 | 2.05 | 0 | 0.37 | 0 | 0.30 | 6.09 |
| 3.05 | 0 | 0.87 | 0 | 1.01 | 1.33 | 0 | 0.51 | 0 | 0.63 | 2.48 |
| 3.15 | 0 | 0.90 | 0 | 1.83 | 0.84 | 0.01 | 0.62 | 0 | 1.06 | 0.75 |
| 3.25 | 0 | 1.09 | 0 | 2.82 | 0.59 | 0.02 | 0.67 | 0.01 | 1.37 | 0.22 |
| 3.35 | 0 | 1.16 | 0 | 3.46 | 0.48 | 0.06 | 0.70 | 0.04 | 1.29 | 0.05 |
| 3.45 | 0 | 1.06 | 0 | 3.23 | 0.44 | 0.11 | 0.73 | 0.23 | 1.16 | 0.02 |
| 3.55 | 0.01 | 0.92 | 0 | 2.57 | 0.47 | 0.22 | 0.74 | 0.88 | 0.83 | 0 |
| 3.65 | 0.02 | 0.64 | 0 | 1.83 | 0.63 | 0.43 | 0.71 | 2.79 | 0.80 | 0 |
| 3.75 | 0.38 | 0.53 | 0 | 1.09 | 0.92 | 0.73 | 0.68 | 5.30 | 0.83 | 0 |
| 3.85 | 2.72 | 0.39 | 0.02 | 0.64 | 1.19 | 1.21 | 0.65 | 5.47 | 0.73 | 0 |
| 3.95 | 7.36 | 0.39 | 0.07 | 0.55 | 1.22 | 1.69 | 0.61 | 3.23 | 0.48 | 0 |
| 4.05 | 7.93 | 0.45 | 0.15 | 1.11 | 1.08 | 2.20 | 0.64 | 1.23 | 0.30 | 0.01 |
| 4.15 | 5.13 | 0.54 | 0.29 | 2.27 | 0.97 | 2.63 | 0.64 | 0.34 | 0.22 | 0.01 |
| 4.25 | 2.23 | 0.56 | 0.55 | 3.76 | 0.99 | 2.74 | 0.70 | 0.06 | 0.31 | 0.10 |
| 4.35 | 0.80 | 0.67 | 0.68 | 4.59 | 1.03 | 2.64 | 0.72 | 0.01 | 0.48 | 0.33 |
| 4.45 | 0.38 | 0.74 | 0.67 | 4.44 | 1.12 | 2.25 | 0.74 | 0.01 | 0.64 | 1.00 |
| 4.55 | 0.09 | 0.76 | 0.66 | 3.22 | 1.18 | 1.74 | 0.75 | 0.02 | 0.81 | 2.06 |
| 4.65 | 0.04 | 0.75 | 0.72 | 1.91 | 1.18 | 1.24 | 0.78 | 0.05 | 0.93 | 3.41 |
| 4.75 | 0.04 | 0.77 | 0.96 | 0.81 | 1.19 | 0.79 | 0.81 | 0.10 | 1.03 | 4.10 |
| 4.85 | 0.11 | 0.72 | 1.52 | 0.33 | 1.18 | 0.52 | 0.86 | 0.26 | 1.02 | 3.69 |
| 4.95 | 0.31 | 0.74 | 2.02 | 0.10 | 1.15 | 0.37 | 0.88 | 0.57 | 1.02 | 2.60 |
| 5.05 | 0.76 | 0.79 | 2.36 | 0.04 | 1.14 | 0.37 | 0.91 | 1.00 | 0.97 | 1.45 |
| 5.15 | 1.53 | 0.87 | 2.20 | 0.05 | 1.12 | 0.46 | 0.91 | 1.70 | 0.91 | 1.12 |
| 5.25 | 2.85 | 0.88 | 1.86 | 0.09 | 1.16 | 0.61 | 0.93 | 2.45 | 0.95 | 1.55 |
| 5.35 | 4.24 | 0.90 | 1.23 | 0.24 | 1.18 | 0.80 | 0.90 | 3.06 | 0.98 | 2.33 |
| 5.45 | 5.01 | 0.93 | 0.75 | 0.53 | 1.16 | 1.05 | 0.84 | 3.12 | 1.07 | 3.04 |
| 5.55 | 4.89 | 0.89 | 0.61 | 0.97 | 1.13 | 1.34 | 0.82 | 2.86 | 1.07 | 2.83 |
| 5.65 | 3.82 | 0.90 | 0.58 | 1.45 | 1.08 | 1.67 | 0.83 | 1.98 | 1.03 | 2.12 |
| 5.75 | 2.61 | 0.89 | 0.83 | 1.87 | 1.06 | 1.79 | 0.83 | 1.26 | 1.12 | 1.32 |
| 5.85 | 1.59 | 0.90 | 0.97 | 2.16 | 1.04 | 1.66 | 0.90 | 0.67 | 1.06 | 0.67 |
| 5.95 | 0.91 | 0.94 | 1.05 | 1.99 | 1.03 | 1.33 | 0.93 | 0.34 | 0.97 | 0.28 |

At 1150 K:

| r (Å) | O–O | O–F | O–Fe | O–Pd | F–F | F–Fe | F–Pd | Fe–Fe | Fe–Pd | Pd–Pd |
| --- | --- | --- | --- | --- | --- | --- | --- | --- | --- | --- |
| 1.65 | 0 | 0 | 0.17 | 0 | 0 | 0.10 | 0 | 0 | 0 | 0 |
| 1.75 | 0 | 0 | 1.78 | 0.15 | 0 | 2.25 | 0.01 | 0 | 0 | 0 |
| 1.85 | 0 | 0 | 5.77 | 4.47 | 0 | 8.28 | 0.29 | 0 | 0 | 0 |
| 1.95 | 0 | 0 | 5.37 | 16.93 | 0 | 9.30 | 0.88 | 0 | 0 | 0 |
| 2.05 | 0 | 0 | 2.22 | 18.82 | 0.01 | 5.42 | 0.77 | 0 | 0 | 0 |
| 2.15 | 0 | 0 | 0.63 | 9.15 | 0.05 | 2.22 | 0.37 | 0 | 0 | 0 |
| 2.25 | 0 | 0.03 | 0.15 | 2.88 | 0.23 | 0.72 | 0.17 | 0 | 0 | 0.02 |
| 2.35 | 0 | 0.16 | 0.04 | 0.79 | 0.73 | 0.30 | 0.05 | 0 | 0 | 0.15 |
| 2.45 | 0 | 0.39 | 0.01 | 0.16 | 1.54 | 0.11 | 0.03 | 0 | 0 | 1.76 |
| 2.55 | 0 | 0.68 | 0.01 | 0.09 | 2.41 | 0.04 | 0.04 | 0 | 0 | 6.66 |
| 2.65 | 0 | 1.03 | 0 | 0.06 | 3.05 | 0.02 | 0.08 | 0 | 0.02 | 12.76 |
| 2.75 | 0 | 1.19 | 0 | 0.11 | 3.09 | 0.01 | 0.14 | 0 | 0.05 | 14.25 |
| 2.85 | 0 | 1.08 | 0 | 0.19 | 2.69 | 0.01 | 0.24 | 0 | 0.15 | 11.23 |
| 2.95 | 0 | 0.92 | 0 | 0.60 | 2.04 | 0.01 | 0.37 | 0 | 0.32 | 6.50 |
| 3.05 | 0 | 0.91 | 0 | 1.11 | 1.47 | 0.01 | 0.47 | 0 | 0.60 | 3.02 |
| 3.15 | 0 | 1.00 | 0 | 1.74 | 0.98 | 0.03 | 0.60 | 0.01 | 0.99 | 1.19 |
| 3.25 | 0 | 1.09 | 0 | 2.56 | 0.71 | 0.05 | 0.66 | 0.01 | 1.18 | 0.38 |
| 3.35 | 0 | 1.02 | 0 | 3.10 | 0.54 | 0.08 | 0.72 | 0.10 | 1.31 | 0.11 |
| 3.45 | 0 | 0.97 | 0 | 3.13 | 0.50 | 0.19 | 0.72 | 0.33 | 1.05 | 0.07 |
| 3.55 | 0 | 0.85 | 0 | 2.55 | 0.53 | 0.31 | 0.73 | 1.20 | 0.95 | 0.02 |
| 3.65 | 0.09 | 0.66 | 0 | 1.90 | 0.64 | 0.53 | 0.73 | 2.98 | 0.89 | 0 |
| 3.75 | 0.64 | 0.50 | 0.01 | 1.21 | 0.93 | 0.84 | 0.70 | 4.80 | 0.89 | 0 |
| 3.85 | 2.78 | 0.46 | 0.03 | 0.82 | 1.14 | 1.24 | 0.67 | 4.90 | 0.68 | 0 |
| 3.95 | 6.55 | 0.46 | 0.09 | 0.79 | 1.20 | 1.69 | 0.64 | 3.22 | 0.53 | 0 |
| 4.05 | 7.55 | 0.43 | 0.19 | 1.26 | 1.09 | 2.11 | 0.64 | 1.46 | 0.32 | 0.01 |
| 4.15 | 4.82 | 0.52 | 0.29 | 2.33 | 1.03 | 2.42 | 0.62 | 0.46 | 0.30 | 0.03 |
| 4.25 | 2.83 | 0.55 | 0.50 | 3.36 | 0.99 | 2.54 | 0.69 | 0.12 | 0.33 | 0.16 |
| 4.35 | 1.08 | 0.67 | 0.62 | 4.14 | 1.01 | 2.43 | 0.70 | 0.03 | 0.44 | 0.44 |
| 4.45 | 0.42 | 0.78 | 0.71 | 4.15 | 1.08 | 2.15 | 0.76 | 0.02 | 0.59 | 1.03 |
| 4.55 | 0.15 | 0.75 | 0.71 | 3.24 | 1.12 | 1.76 | 0.77 | 0.04 | 0.81 | 2.08 |
| 4.65 | 0.11 | 0.75 | 0.75 | 2.01 | 1.15 | 1.30 | 0.79 | 0.08 | 0.92 | 3.13 |
| 4.75 | 0.07 | 0.78 | 1.03 | 1.16 | 1.15 | 0.92 | 0.83 | 0.17 | 0.99 | 3.67 |
| 4.85 | 0.26 | 0.76 | 1.47 | 0.47 | 1.14 | 0.65 | 0.89 | 0.35 | 1.05 | 3.41 |
| 4.95 | 0.44 | 0.78 | 1.88 | 0.18 | 1.14 | 0.49 | 0.89 | 0.64 | 0.99 | 2.69 |
| 5.05 | 1.00 | 0.80 | 2.04 | 0.10 | 1.13 | 0.45 | 0.87 | 1.12 | 0.98 | 1.74 |
| 5.15 | 1.69 | 0.83 | 2.14 | 0.07 | 1.16 | 0.53 | 0.87 | 1.73 | 0.93 | 1.39 |
| 5.25 | 2.85 | 0.92 | 1.84 | 0.12 | 1.15 | 0.64 | 0.89 | 2.35 | 0.95 | 1.56 |
| 5.35 | 3.73 | 0.90 | 1.36 | 0.28 | 1.18 | 0.81 | 0.86 | 2.77 | 1.02 | 2.32 |
| 5.45 | 4.16 | 0.91 | 0.89 | 0.58 | 1.18 | 1.02 | 0.89 | 2.85 | 1.01 | 2.85 |
| 5.55 | 4.49 | 0.90 | 0.70 | 0.96 | 1.13 | 1.30 | 0.85 | 2.57 | 1.08 | 2.58 |
| 5.65 | 3.82 | 0.91 | 0.68 | 1.41 | 1.12 | 1.53 | 0.83 | 2.08 | 1.05 | 2.04 |
| 5.75 | 2.73 | 0.90 | 0.82 | 1.75 | 1.07 | 1.64 | 0.86 | 1.34 | 1.06 | 1.42 |
| 5.85 | 1.92 | 0.86 | 0.93 | 1.93 | 1.04 | 1.52 | 0.89 | 0.83 | 1.01 | 0.85 |
| 5.95 | 1.19 | 0.89 | 0.94 | 1.89 | 1.03 | 1.31 | 0.93 | 0.50 | 0.94 | 0.39 |

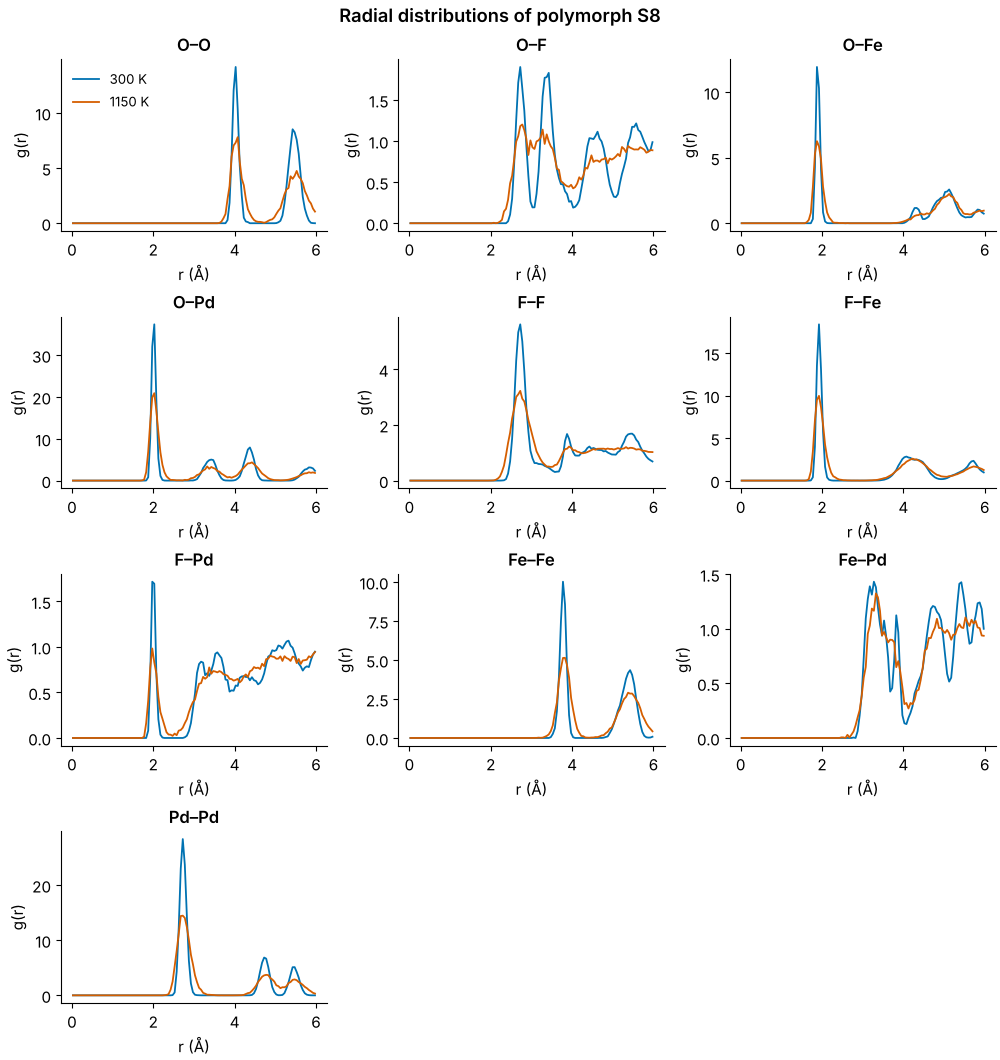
The radial distribution of each pair of elements in polymorph S8, at 300 and 1150 K.

The number of neighbours is the integral of 4πr²ρ g(r) out to the minimum after the first peak, on the finer steps. A peak under 0.8 doesn't count, and a pair is left out unless g(r), smoothed, then falls to under 1 and under 0.6 of the peak within the range gathered.

| T (K) | Pair | Peak (Å) | Height | Minimum (Å) | Of the second round the first | Of the first round the second |
| --- | --- | --- | --- | --- | --- | --- |
| 300 | O–O | 4.03 | 14.2 | 4.50 | 3.00 | 3.00 |
| 500 | O–O | 3.98 | 11.3 | 4.80 | 3.00 | 3.00 |
| 725 | O–O | 3.98 | 9.7 | 4.70 | 3.00 | 3.00 |
| 950 | O–O | 4.03 | 8.5 | 4.70 | 3.00 | 3.00 |
| 1150 | O–O | 4.08 | 7.8 | 4.70 | 3.00 | 3.00 |
| 300 | O–F | 2.73 | 1.9 | 3.05 | 2.01 | 0.29 |
| 500 | O–F | 2.78 | 1.6 | 3.05 | 2.05 | 0.29 |
| 725 | O–F | 2.73 | 1.4 | 3.05 | 2.09 | 0.30 |
| 950 | O–F | 2.73 | 1.3 | 3.95 | 6.16 | 0.88 |
| 1150 | O–F | 2.78 | 1.2 | 4.05 | 6.48 | 0.93 |
| 300 | O–Fe | 1.88 | 11.9 | 2.30 | 1.00 | 0.40 |
| 500 | O–Fe | 1.88 | 9.7 | 2.40 | 1.00 | 0.40 |
| 725 | O–Fe | 1.88 | 7.6 | 2.45 | 1.00 | 0.40 |
| 950 | O–Fe | 1.93 | 6.8 | 2.55 | 1.00 | 0.40 |
| 1150 | O–Fe | 1.88 | 6.3 | 2.80 | 1.00 | 0.40 |
| 300 | O–Pd | 2.02 | 37.4 | 2.45 | 3.00 | 1.50 |
| 500 | O–Pd | 2.02 | 32.0 | 2.60 | 3.00 | 1.50 |
| 725 | O–Pd | 2.02 | 26.6 | 2.60 | 3.00 | 1.50 |
| 950 | O–Pd | 2.02 | 24.0 | 2.65 | 2.99 | 1.50 |
| 1150 | O–Pd | 2.02 | 20.9 | 2.65 | 2.99 | 1.49 |
| 300 | F–F | 2.73 | 5.6 | 3.60 | 7.95 | 7.95 |
| 500 | F–F | 2.73 | 4.6 | 3.40 | 7.18 | 7.18 |
| 725 | F–F | 2.73 | 3.9 | 3.45 | 7.24 | 7.24 |
| 950 | F–F | 2.68 | 3.4 | 3.50 | 7.36 | 7.36 |
| 1150 | F–F | 2.73 | 3.2 | 3.50 | 7.42 | 7.42 |
| 300 | F–Fe | 1.93 | 18.4 | 2.50 | 1.86 | 5.20 |
| 500 | F–Fe | 1.93 | 15.2 | 2.60 | 1.86 | 5.20 |
| 725 | F–Fe | 1.93 | 12.9 | 2.75 | 1.86 | 5.20 |
| 950 | F–Fe | 1.93 | 10.9 | 2.90 | 1.86 | 5.20 |
| 1150 | F–Fe | 1.93 | 10.0 | 2.95 | 1.86 | 5.20 |
| 300 | F–Pd | 1.98 | 1.7 | 2.40 | 0.14 | 0.50 |
| 500 | F–Pd | 1.98 | 1.5 | 2.55 | 0.14 | 0.50 |
| 725 | F–Pd | 1.98 | 1.3 | 2.50 | 0.14 | 0.50 |
| 950 | F–Pd | 1.98 | 1.1 | 2.50 | 0.14 | 0.50 |
| 1150 | F–Pd | 1.98 | 1.0 | 2.50 | 0.14 | 0.50 |
| 300 | Fe–Fe | 3.78 | 10.0 | 4.20 | 4.80 | 4.80 |
| 500 | Fe–Fe | 3.83 | 8.0 | 4.40 | 4.80 | 4.80 |
| 725 | Fe–Fe | 3.83 | 6.7 | 4.45 | 4.80 | 4.80 |
| 950 | Fe–Fe | 3.78 | 5.7 | 4.45 | 4.80 | 4.80 |
| 1150 | Fe–Fe | 3.83 | 5.1 | 4.45 | 4.80 | 4.80 |
| 300 | Fe–Pd | 3.28 | 1.4 | 4.10 | 1.63 | 2.03 |
| 500 | Fe–Pd | 3.23 | 1.8 | 4.15 | 1.63 | 2.03 |
| 725 | Fe–Pd | 3.23 | 1.5 | 4.15 | 1.63 | 2.04 |
| 950 | Fe–Pd | 3.33 | 1.4 | 4.15 | 1.63 | 2.04 |
| 1150 | Fe–Pd | 3.33 | 1.3 | 4.15 | 1.64 | 2.04 |
| 300 | Pd–Pd | 2.73 | 28.3 | 3.30 | 6.00 | 6.00 |
| 500 | Pd–Pd | 2.73 | 21.5 | 3.40 | 6.00 | 6.00 |
| 725 | Pd–Pd | 2.73 | 18.7 | 3.70 | 6.00 | 6.00 |
| 950 | Pd–Pd | 2.73 | 16.7 | 3.70 | 6.00 | 6.00 |
| 1150 | Pd–Pd | 2.73 | 14.5 | 3.85 | 6.00 | 6.00 |

### Vibrational spectra

Each element's spectrum is the power of the Fourier transform of its velocities, in overlapping windows of 4 ps, with the frequencies corrected for the time step. For comparison the 1350 harmonic modes of the same box were found at 0 K by finite displacements, up to 20.1 THz, and none is imaginary beyond 0.3i THz. The difference between the two is from expansion and anharmonic motion.

The spectrum of O in 1/THz, smoothed by a Gaussian of σ = 0.30 THz, up to 22.8 THz and without the empty rows:

| THz | Harmonic | 300 K | 500 K | 725 K | 950 K | 1150 K |
| --- | --- | --- | --- | --- | --- | --- |
| 0.25 | 0.001 | 0.001 | 0.001 | 0.001 | 0.001 | 0.001 |
| 0.75 | 0.003 | 0.003 | 0.003 | 0.003 | 0.003 | 0.004 |
| 1.25 | 0.011 | 0.010 | 0.012 | 0.010 | 0.012 | 0.014 |
| 1.75 | 0.021 | 0.016 | 0.020 | 0.018 | 0.020 | 0.020 |
| 2.25 | 0.017 | 0.015 | 0.018 | 0.017 | 0.019 | 0.018 |
| 2.75 | 0.016 | 0.016 | 0.020 | 0.019 | 0.021 | 0.020 |
| 3.25 | 0.017 | 0.017 | 0.020 | 0.022 | 0.024 | 0.021 |
| 3.75 | 0.020 | 0.017 | 0.018 | 0.018 | 0.019 | 0.016 |
| 4.25 | 0.013 | 0.012 | 0.012 | 0.013 | 0.015 | 0.014 |
| 4.75 | 0.010 | 0.010 | 0.012 | 0.011 | 0.013 | 0.014 |
| 5.25 | 0.009 | 0.009 | 0.011 | 0.012 | 0.013 | 0.014 |
| 5.75 | 0.010 | 0.010 | 0.012 | 0.013 | 0.014 | 0.015 |
| 6.25 | 0.012 | 0.011 | 0.012 | 0.013 | 0.014 | 0.014 |
| 6.75 | 0.010 | 0.009 | 0.010 | 0.012 | 0.013 | 0.014 |
| 7.25 | 0.009 | 0.008 | 0.010 | 0.011 | 0.013 | 0.014 |
| 7.75 | 0.009 | 0.008 | 0.009 | 0.010 | 0.013 | 0.013 |
| 8.25 | 0.007 | 0.007 | 0.008 | 0.009 | 0.012 | 0.013 |
| 8.75 | 0.006 | 0.006 | 0.007 | 0.009 | 0.012 | 0.015 |
| 9.25 | 0.005 | 0.005 | 0.007 | 0.010 | 0.014 | 0.017 |
| 9.75 | 0.003 | 0.005 | 0.008 | 0.011 | 0.016 | 0.021 |
| 10.25 | 0.004 | 0.006 | 0.009 | 0.014 | 0.022 | 0.028 |
| 10.75 | 0.004 | 0.007 | 0.010 | 0.018 | 0.030 | 0.038 |
| 11.25 | 0.003 | 0.008 | 0.013 | 0.028 | 0.043 | 0.054 |
| 11.75 | 0.002 | 0.012 | 0.022 | 0.048 | 0.071 | 0.080 |
| 12.25 | 0.006 | 0.035 | 0.058 | 0.091 | 0.112 | 0.116 |
| 12.75 | 0.047 | 0.115 | 0.143 | 0.143 | 0.141 | 0.146 |
| 13.25 | 0.171 | 0.183 | 0.176 | 0.163 | 0.155 | 0.160 |
| 13.75 | 0.203 | 0.180 | 0.165 | 0.172 | 0.166 | 0.161 |
| 14.25 | 0.178 | 0.187 | 0.192 | 0.185 | 0.148 | 0.138 |
| 14.75 | 0.203 | 0.228 | 0.200 | 0.150 | 0.106 | 0.095 |
| 15.25 | 0.236 | 0.154 | 0.123 | 0.086 | 0.070 | 0.067 |
| 15.75 | 0.127 | 0.063 | 0.054 | 0.048 | 0.055 | 0.054 |
| 16.25 | 0.027 | 0.024 | 0.030 | 0.036 | 0.049 | 0.050 |
| 16.75 | 0.001 | 0.016 | 0.025 | 0.039 | 0.053 | 0.052 |
| 17.25 | 0.001 | 0.019 | 0.030 | 0.049 | 0.065 | 0.059 |
| 17.75 | 0.004 | 0.034 | 0.050 | 0.068 | 0.076 | 0.066 |
| 18.25 | 0.013 | 0.089 | 0.090 | 0.090 | 0.075 | 0.063 |
| 18.75 | 0.098 | 0.161 | 0.120 | 0.089 | 0.065 | 0.053 |
| 19.25 | 0.230 | 0.138 | 0.094 | 0.063 | 0.046 | 0.042 |
| 19.75 | 0.177 | 0.061 | 0.049 | 0.040 | 0.032 | 0.031 |
| 20.25 | 0.056 | 0.023 | 0.026 | 0.026 | 0.023 | 0.023 |
| 20.75 | 0.003 | 0.012 | 0.017 | 0.018 | 0.018 | 0.018 |
| 21.25 | 0.000 | 0.007 | 0.012 | 0.014 | 0.014 | 0.014 |
| 21.75 | 0.000 | 0.005 | 0.009 | 0.011 | 0.011 | 0.012 |
| 22.25 | 0.000 | 0.005 | 0.007 | 0.009 | 0.009 | 0.010 |
| 22.75 | 0.000 | 0.004 | 0.005 | 0.007 | 0.007 | 0.008 |

The spectrum of F in 1/THz, smoothed by a Gaussian of σ = 0.30 THz, up to 22.8 THz and without the empty rows:

| THz | Harmonic | 300 K | 500 K | 725 K | 950 K | 1150 K |
| --- | --- | --- | --- | --- | --- | --- |
| 0.25 | 0.002 | 0.001 | 0.004 | 0.003 | 0.002 | 0.002 |
| 0.75 | 0.005 | 0.007 | 0.012 | 0.012 | 0.011 | 0.011 |
| 1.25 | 0.014 | 0.018 | 0.025 | 0.027 | 0.028 | 0.030 |
| 1.75 | 0.033 | 0.037 | 0.046 | 0.044 | 0.049 | 0.052 |
| 2.25 | 0.055 | 0.062 | 0.071 | 0.065 | 0.070 | 0.071 |
| 2.75 | 0.079 | 0.077 | 0.089 | 0.082 | 0.085 | 0.084 |
| 3.25 | 0.084 | 0.079 | 0.083 | 0.082 | 0.086 | 0.085 |
| 3.75 | 0.084 | 0.084 | 0.082 | 0.086 | 0.089 | 0.089 |
| 4.25 | 0.096 | 0.096 | 0.091 | 0.095 | 0.095 | 0.092 |
| 4.75 | 0.095 | 0.099 | 0.098 | 0.102 | 0.098 | 0.095 |
| 5.25 | 0.104 | 0.109 | 0.107 | 0.105 | 0.102 | 0.100 |
| 5.75 | 0.113 | 0.111 | 0.109 | 0.107 | 0.106 | 0.104 |
| 6.25 | 0.113 | 0.109 | 0.105 | 0.107 | 0.105 | 0.105 |
| 6.75 | 0.106 | 0.102 | 0.103 | 0.105 | 0.101 | 0.103 |
| 7.25 | 0.096 | 0.091 | 0.098 | 0.096 | 0.093 | 0.093 |
| 7.75 | 0.069 | 0.077 | 0.078 | 0.079 | 0.078 | 0.076 |
| 8.25 | 0.060 | 0.062 | 0.059 | 0.060 | 0.061 | 0.063 |
| 8.75 | 0.052 | 0.043 | 0.043 | 0.044 | 0.046 | 0.049 |
| 9.25 | 0.028 | 0.031 | 0.034 | 0.035 | 0.037 | 0.039 |
| 9.75 | 0.026 | 0.030 | 0.030 | 0.030 | 0.033 | 0.034 |
| 10.25 | 0.030 | 0.030 | 0.026 | 0.025 | 0.029 | 0.031 |
| 10.75 | 0.029 | 0.025 | 0.023 | 0.023 | 0.027 | 0.029 |
| 11.25 | 0.020 | 0.021 | 0.021 | 0.023 | 0.028 | 0.030 |
| 11.75 | 0.016 | 0.021 | 0.022 | 0.025 | 0.030 | 0.033 |
| 12.25 | 0.020 | 0.022 | 0.024 | 0.030 | 0.033 | 0.036 |
| 12.75 | 0.021 | 0.029 | 0.031 | 0.036 | 0.039 | 0.039 |
| 13.25 | 0.038 | 0.042 | 0.041 | 0.043 | 0.042 | 0.041 |
| 13.75 | 0.053 | 0.055 | 0.050 | 0.049 | 0.043 | 0.042 |
| 14.25 | 0.063 | 0.061 | 0.053 | 0.050 | 0.045 | 0.043 |
| 14.75 | 0.068 | 0.061 | 0.052 | 0.049 | 0.044 | 0.041 |
| 15.25 | 0.074 | 0.066 | 0.050 | 0.045 | 0.039 | 0.037 |
| 15.75 | 0.086 | 0.053 | 0.041 | 0.037 | 0.032 | 0.031 |
| 16.25 | 0.032 | 0.024 | 0.026 | 0.027 | 0.026 | 0.026 |
| 16.75 | 0.002 | 0.013 | 0.019 | 0.023 | 0.024 | 0.024 |
| 17.25 | 0.003 | 0.018 | 0.021 | 0.022 | 0.023 | 0.022 |
| 17.75 | 0.022 | 0.028 | 0.025 | 0.023 | 0.021 | 0.020 |
| 18.25 | 0.040 | 0.033 | 0.027 | 0.022 | 0.018 | 0.017 |
| 18.75 | 0.042 | 0.028 | 0.023 | 0.018 | 0.015 | 0.014 |
| 19.25 | 0.021 | 0.016 | 0.016 | 0.014 | 0.012 | 0.011 |
| 19.75 | 0.005 | 0.008 | 0.010 | 0.010 | 0.010 | 0.009 |
| 20.25 | 0.001 | 0.004 | 0.006 | 0.007 | 0.007 | 0.007 |
| 20.75 | 0.000 | 0.003 | 0.005 | 0.005 | 0.006 | 0.006 |
| 21.25 | 0.000 | 0.002 | 0.004 | 0.004 | 0.005 | 0.005 |
| 21.75 | 0.000 | 0.002 | 0.003 | 0.003 | 0.004 | 0.004 |
| 22.25 | 0.000 | 0.001 | 0.002 | 0.003 | 0.003 | 0.003 |
| 22.75 | 0.000 | 0.001 | 0.002 | 0.002 | 0.003 | 0.003 |

The spectrum of Fe in 1/THz, smoothed by a Gaussian of σ = 0.30 THz, up to 22.8 THz and without the empty rows:

| THz | Harmonic | 300 K | 500 K | 725 K | 950 K | 1150 K |
| --- | --- | --- | --- | --- | --- | --- |
| 0.25 | 0.004 | 0.002 | 0.002 | 0.002 | 0.002 | 0.002 |
| 0.75 | 0.007 | 0.008 | 0.008 | 0.010 | 0.010 | 0.012 |
| 1.25 | 0.023 | 0.024 | 0.025 | 0.026 | 0.031 | 0.034 |
| 1.75 | 0.057 | 0.051 | 0.057 | 0.051 | 0.062 | 0.062 |
| 2.25 | 0.077 | 0.071 | 0.075 | 0.066 | 0.073 | 0.074 |
| 2.75 | 0.079 | 0.073 | 0.079 | 0.074 | 0.075 | 0.080 |
| 3.25 | 0.071 | 0.069 | 0.068 | 0.070 | 0.075 | 0.079 |
| 3.75 | 0.058 | 0.062 | 0.061 | 0.066 | 0.075 | 0.078 |
| 4.25 | 0.065 | 0.068 | 0.067 | 0.073 | 0.077 | 0.077 |
| 4.75 | 0.069 | 0.075 | 0.073 | 0.079 | 0.078 | 0.081 |
| 5.25 | 0.080 | 0.086 | 0.083 | 0.086 | 0.085 | 0.088 |
| 5.75 | 0.094 | 0.093 | 0.094 | 0.095 | 0.095 | 0.098 |
| 6.25 | 0.100 | 0.097 | 0.100 | 0.100 | 0.101 | 0.105 |
| 6.75 | 0.086 | 0.088 | 0.095 | 0.102 | 0.097 | 0.103 |
| 7.25 | 0.065 | 0.076 | 0.090 | 0.096 | 0.092 | 0.095 |
| 7.75 | 0.056 | 0.074 | 0.082 | 0.088 | 0.088 | 0.087 |
| 8.25 | 0.067 | 0.075 | 0.078 | 0.081 | 0.085 | 0.082 |
| 8.75 | 0.068 | 0.071 | 0.078 | 0.082 | 0.083 | 0.083 |
| 9.25 | 0.064 | 0.075 | 0.089 | 0.091 | 0.090 | 0.085 |
| 9.75 | 0.071 | 0.090 | 0.100 | 0.097 | 0.094 | 0.082 |
| 10.25 | 0.099 | 0.110 | 0.104 | 0.092 | 0.089 | 0.076 |
| 10.75 | 0.121 | 0.115 | 0.098 | 0.082 | 0.075 | 0.066 |
| 11.25 | 0.129 | 0.096 | 0.081 | 0.068 | 0.057 | 0.053 |
| 11.75 | 0.107 | 0.071 | 0.054 | 0.047 | 0.042 | 0.040 |
| 12.25 | 0.051 | 0.034 | 0.029 | 0.031 | 0.032 | 0.032 |
| 12.75 | 0.008 | 0.019 | 0.021 | 0.025 | 0.026 | 0.027 |
| 13.25 | 0.013 | 0.020 | 0.020 | 0.023 | 0.023 | 0.024 |
| 13.75 | 0.021 | 0.023 | 0.021 | 0.022 | 0.021 | 0.022 |
| 14.25 | 0.024 | 0.023 | 0.021 | 0.021 | 0.021 | 0.021 |
| 14.75 | 0.025 | 0.025 | 0.021 | 0.021 | 0.020 | 0.020 |
| 15.25 | 0.030 | 0.028 | 0.021 | 0.020 | 0.018 | 0.017 |
| 15.75 | 0.037 | 0.023 | 0.017 | 0.016 | 0.015 | 0.015 |
| 16.25 | 0.014 | 0.010 | 0.011 | 0.012 | 0.012 | 0.012 |
| 16.75 | 0.001 | 0.006 | 0.008 | 0.010 | 0.010 | 0.011 |
| 17.25 | 0.001 | 0.008 | 0.009 | 0.010 | 0.010 | 0.010 |
| 17.75 | 0.009 | 0.011 | 0.010 | 0.010 | 0.009 | 0.009 |
| 18.25 | 0.014 | 0.013 | 0.011 | 0.009 | 0.008 | 0.008 |
| 18.75 | 0.014 | 0.012 | 0.009 | 0.008 | 0.007 | 0.007 |
| 19.25 | 0.010 | 0.007 | 0.007 | 0.006 | 0.005 | 0.006 |
| 19.75 | 0.004 | 0.004 | 0.004 | 0.004 | 0.004 | 0.005 |
| 20.25 | 0.001 | 0.002 | 0.003 | 0.003 | 0.004 | 0.004 |
| 20.75 | 0.000 | 0.001 | 0.002 | 0.003 | 0.003 | 0.003 |
| 21.25 | 0.000 | 0.001 | 0.002 | 0.002 | 0.002 | 0.003 |
| 21.75 | 0.000 | 0.001 | 0.001 | 0.002 | 0.002 | 0.002 |
| 22.25 | 0.000 | 0.001 | 0.001 | 0.001 | 0.002 | 0.002 |
| 22.75 | 0.000 | 0.001 | 0.001 | 0.001 | 0.002 | 0.002 |

The spectrum of Pd in 1/THz, smoothed by a Gaussian of σ = 0.30 THz, up to 22.8 THz and without the empty rows:

| THz | Harmonic | 300 K | 500 K | 725 K | 950 K | 1150 K |
| --- | --- | --- | --- | --- | --- | --- |
| 0.25 | 0.009 | 0.006 | 0.005 | 0.004 | 0.005 | 0.007 |
| 0.75 | 0.017 | 0.021 | 0.019 | 0.018 | 0.023 | 0.033 |
| 1.25 | 0.061 | 0.061 | 0.067 | 0.063 | 0.079 | 0.101 |
| 1.75 | 0.113 | 0.098 | 0.114 | 0.111 | 0.124 | 0.142 |
| 2.25 | 0.093 | 0.099 | 0.118 | 0.122 | 0.144 | 0.163 |
| 2.75 | 0.127 | 0.164 | 0.197 | 0.210 | 0.233 | 0.232 |
| 3.25 | 0.243 | 0.262 | 0.269 | 0.266 | 0.255 | 0.221 |
| 3.75 | 0.245 | 0.211 | 0.192 | 0.185 | 0.179 | 0.157 |
| 4.25 | 0.143 | 0.141 | 0.138 | 0.146 | 0.146 | 0.139 |
| 4.75 | 0.124 | 0.129 | 0.131 | 0.126 | 0.116 | 0.121 |
| 5.25 | 0.103 | 0.112 | 0.107 | 0.110 | 0.107 | 0.114 |
| 5.75 | 0.102 | 0.111 | 0.110 | 0.116 | 0.118 | 0.118 |
| 6.25 | 0.116 | 0.123 | 0.116 | 0.120 | 0.114 | 0.108 |
| 6.75 | 0.124 | 0.118 | 0.103 | 0.108 | 0.092 | 0.083 |
| 7.25 | 0.109 | 0.094 | 0.078 | 0.075 | 0.063 | 0.058 |
| 7.75 | 0.075 | 0.060 | 0.053 | 0.045 | 0.039 | 0.035 |
| 8.25 | 0.039 | 0.031 | 0.032 | 0.026 | 0.023 | 0.020 |
| 8.75 | 0.018 | 0.015 | 0.016 | 0.014 | 0.014 | 0.013 |
| 9.25 | 0.007 | 0.008 | 0.009 | 0.009 | 0.009 | 0.009 |
| 9.75 | 0.004 | 0.005 | 0.006 | 0.006 | 0.007 | 0.007 |
| 10.25 | 0.003 | 0.004 | 0.005 | 0.005 | 0.005 | 0.006 |
| 10.75 | 0.003 | 0.003 | 0.003 | 0.004 | 0.005 | 0.006 |
| 11.25 | 0.002 | 0.002 | 0.003 | 0.004 | 0.005 | 0.006 |
| 11.75 | 0.001 | 0.002 | 0.003 | 0.005 | 0.006 | 0.007 |
| 12.25 | 0.001 | 0.003 | 0.004 | 0.007 | 0.008 | 0.009 |
| 12.75 | 0.002 | 0.007 | 0.008 | 0.010 | 0.010 | 0.011 |
| 13.25 | 0.009 | 0.012 | 0.011 | 0.012 | 0.012 | 0.013 |
| 13.75 | 0.010 | 0.014 | 0.014 | 0.015 | 0.014 | 0.013 |
| 14.25 | 0.013 | 0.023 | 0.020 | 0.017 | 0.012 | 0.011 |
| 14.75 | 0.026 | 0.027 | 0.019 | 0.013 | 0.009 | 0.008 |
| 15.25 | 0.027 | 0.015 | 0.011 | 0.007 | 0.005 | 0.005 |
| 15.75 | 0.013 | 0.006 | 0.004 | 0.004 | 0.004 | 0.004 |
| 16.25 | 0.003 | 0.002 | 0.002 | 0.002 | 0.003 | 0.003 |
| 16.75 | 0.000 | 0.001 | 0.001 | 0.002 | 0.002 | 0.002 |
| 17.25 | 0.000 | 0.001 | 0.001 | 0.002 | 0.002 | 0.002 |
| 17.75 | 0.000 | 0.001 | 0.001 | 0.002 | 0.002 | 0.002 |
| 18.25 | 0.000 | 0.001 | 0.001 | 0.002 | 0.002 | 0.002 |
| 18.75 | 0.001 | 0.003 | 0.002 | 0.002 | 0.001 | 0.001 |
| 19.25 | 0.003 | 0.003 | 0.002 | 0.001 | 0.001 | 0.001 |
| 19.75 | 0.003 | 0.001 | 0.001 | 0.001 | 0.001 | 0.001 |
| 20.25 | 0.001 | 0.001 | 0.001 | 0.001 | 0.001 | 0.001 |

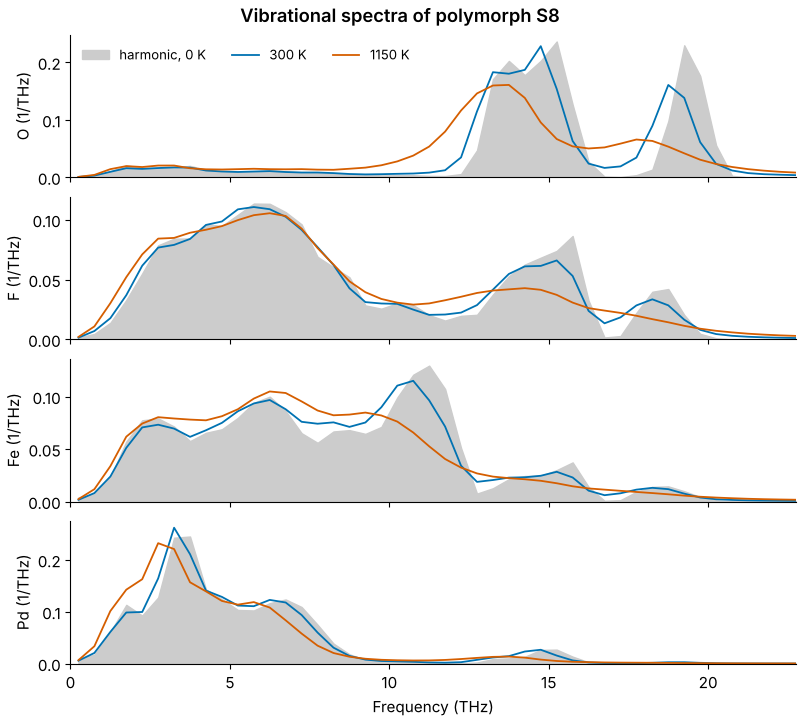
Each element's vibrational spectrum in polymorph S8, from its velocities at 300 and 1150 K, over the harmonic spectrum of the same box at 0 K (grey). Each curve has an area of 1.

Each element's mean frequency is the first moment of its spectrum before smoothing, from 0.2 THz to a quarter above the highest harmonic mode. Broad tails count in it, so it can rise while the peaks fall. The table has it in THz, with the error from the scatter between parts of the run, and its change from the harmonic one.

| Element | Harmonic | 300 K | 500 K | 725 K | 950 K | 1150 K |
| --- | --- | --- | --- | --- | --- | --- |
| O | 14.81 | 14.60 ± 0.12 (−1.4%) | 14.26 ± 0.07 (−3.7%) | 14.08 ± 0.05 (−4.9%) | 13.73 ± 0.08 (−7.3%) | 13.58 ± 0.03 (−8.3%) |
| F | 8.68 | 8.64 ± 0.04 (−0.5%) | 8.38 ± 0.05 (−3.5%) | 8.37 ± 0.04 (−3.5%) | 8.26 ± 0.02 (−4.8%) | 8.23 ± 0.03 (−5.1%) |
| Fe | 8.15 | 8.12 ± 0.04 (−0.4%) | 7.93 ± 0.08 (−2.7%) | 7.90 ± 0.04 (−3.0%) | 7.74 ± 0.02 (−5.1%) | 7.64 ± 0.02 (−6.3%) |
| Pd | 5.10 | 5.08 ± 0.04 (−0.4%) | 4.87 ± 0.06 (−4.5%) | 4.83 ± 0.02 (−5.1%) | 4.65 ± 0.03 (−8.8%) | 4.57 ± 0.06 (−10.4%) |

In the heating the potential warned, for 73% of the configurations, that its answers are less reliable.

In the runs beside the melt the potential warned, for 68% of the configurations, that its answers are less reliable.

In the runs at fixed temperatures the potential warned, for 92% of the configurations, that its answers are less reliable.

## Ion migration in Fe5Pd4O2F14, polymorph S8

Barriers to a vacancy's hops by the climbing-image nudged elastic band, in a learned interatomic potential that is given the cell's charge. It asks whether any ion moves easily enough to conduct. Only single vacancies are followed. Interstitials, the cost of making a vacancy, its trapping by dopants, grain boundaries and electronic conduction are left out, and the nuclei are classical. In the r²SCAN+rVV10 relaxation this structure had no gap, though another spin order or a hybrid functional may open one. In a true metal the charges are only nominal, and a real vacancy would be screened. No run with vacancies was made. No barrier was checked in DFT.

### The cell

The hops below are between the numbered atoms of the cell as the potential relaxed it.

Relaxed again in the learned potential, the cell has 50 atoms, with a = 5.392, b = 5.419 and c = 27.741 Å, α = 86.2°, β = 88.0° and γ = 61.6°. Its volume is 14.225 Å³ per atom, 1.5% more than in r²SCAN+rVV10. This is the smallest cell with its shortest edges, and all directions below refer to it.

(This table is printed above, under “Molecular dynamics of Fe5Pd4O2F14, polymorph S8”.)

### Hops of an F vacancy

Taking out one F ion leaves a cell of charge +1, by the nominal charges, and that was given to the potential. The box was 3×2×1 cells, with 300 sites and a width of 9.5 Å. All energies are differences at one charge. In P1 the cell's 28 F sites are of 28 kinds, with 659 distinct hops of up to 6.5 Å. The shortest, and any others needed to join the sites, were calculated, 50 in all. A longer hop, or a way through another element's sites, can be easier, so the barriers below are upper bounds in that respect.

For each hop both ends were relaxed, and a band of seven images between them was relaxed with its highest image climbing to the saddle, until no nudged force was over 0.03 eV/Å. Each band follows, with the moving ion's fractional coordinates. Energies are measured from the lowest point of all the bands, which is the vacancy's lowest form and can lie between two sites. A band can settle on a ridge or fail to converge, so those that failed, and those within 0.25 eV of the highest crossing, were tried twice more from other starts. The lowest is kept.

Hop 1 takes the ion from the site of atom 17 in cell [−1 1 0] to that of atom 11. At the highest image its neighbours are Fe at 1.81, F at 2.65, F at 2.72, Fe at 2.95, Fe at 3.00, F at 3.19 Å. The tries that converged had saddles at 1.145, 1.150 and 1.145 eV.

| Path (Å) | x | y | z | Energy (eV) |
| --- | --- | --- | --- | --- |
| 0.00 | -0.306 | 1.186 | 0.620 | 0.609 |
| 0.49 | -0.286 | 1.163 | 0.619 | 0.638 |
| 0.96 | -0.223 | 1.089 | 0.619 | 1.001 |
| 1.42 | -0.154 | 1.019 | 0.620 | 1.145 |
| 1.75 | -0.102 | 0.967 | 0.621 | 1.087 |
| 2.08 | -0.051 | 0.918 | 0.621 | 0.855 |
| 2.41 | -0.001 | 0.871 | 0.623 | 0.620 |
| 2.76 | 0.029 | 0.844 | 0.626 | 0.557 |
| 3.11 | 0.053 | 0.819 | 0.630 | 0.551 |

Hop 2 takes the ion from the site of atom 29 in cell [0 0 0] to that of atom 8. At the highest image its neighbours are Fe at 1.81, F at 2.65, F at 2.68, Fe at 2.92, F at 2.95, Fe at 2.99 Å. The tries that converged had saddles at 1.066, 1.069 and 1.067 eV.

| Path (Å) | x | y | z | Energy (eV) |
| --- | --- | --- | --- | --- |
| 0.00 | 0.071 | 0.675 | 0.854 | 0.579 |
| 0.38 | 0.069 | 0.641 | 0.860 | 0.592 |
| 0.77 | 0.073 | 0.593 | 0.866 | 0.715 |
| 1.18 | 0.083 | 0.526 | 0.869 | 0.982 |
| 1.59 | 0.091 | 0.459 | 0.871 | 1.066 |
| 1.90 | 0.094 | 0.406 | 0.872 | 1.009 |
| 2.23 | 0.094 | 0.357 | 0.872 | 0.764 |
| 2.57 | 0.103 | 0.306 | 0.873 | 0.536 |
| 2.93 | 0.114 | 0.281 | 0.873 | 0.507 |

Hop 3 takes the ion from the site of atom 32 in cell [0 1 0] to that of atom 16. At the highest image its neighbours are Fe at 1.81, F at 2.66, F at 2.68, Fe at 2.94, Fe at 2.99, F at 3.04 Å. The tries that converged had saddles at 1.100, 1.100 and 1.101 eV.

| Path (Å) | x | y | z | Energy (eV) |
| --- | --- | --- | --- | --- |
| 0.00 | 0.509 | 1.183 | 0.130 | 0.538 |
| 0.34 | 0.534 | 1.160 | 0.126 | 0.545 |
| 0.68 | 0.563 | 1.134 | 0.121 | 0.612 |
| 1.02 | 0.611 | 1.092 | 0.117 | 0.831 |
| 1.35 | 0.664 | 1.046 | 0.116 | 1.042 |
| 1.69 | 0.720 | 0.997 | 0.115 | 1.100 |
| 2.11 | 0.784 | 0.934 | 0.114 | 0.975 |
| 2.55 | 0.852 | 0.872 | 0.113 | 0.627 |
| 2.98 | 0.888 | 0.852 | 0.114 | 0.577 |

Hop 4 takes the ion from the site of atom 27 in cell [0 0 0] to that of atom 19. At the highest image its neighbours are Fe at 1.81, F at 2.66, F at 2.67, Fe at 2.95, Fe at 2.97, F at 3.05 Å. The tries that converged had saddles at 1.145, 1.148 and 1.145 eV.

| Path (Å) | x | y | z | Energy (eV) |
| --- | --- | --- | --- | --- |
| 0.00 | 0.061 | 0.575 | 0.370 | 0.587 |
| 0.46 | 0.100 | 0.553 | 0.370 | 0.643 |
| 0.91 | 0.170 | 0.489 | 0.369 | 1.013 |
| 1.35 | 0.237 | 0.423 | 0.368 | 1.145 |
| 1.67 | 0.289 | 0.377 | 0.367 | 1.085 |
| 1.98 | 0.339 | 0.332 | 0.366 | 0.872 |
| 2.31 | 0.387 | 0.290 | 0.362 | 0.647 |
| 2.66 | 0.416 | 0.264 | 0.357 | 0.575 |
| 3.02 | 0.441 | 0.240 | 0.353 | 0.562 |

Hop 5 takes the ion from the site of atom 29 in cell [1 0 0] to that of atom 22. At the highest image its neighbours are Fe at 1.84, F at 2.57, F at 2.60, Fe at 2.74, F at 2.74, Fe at 2.85 Å. The tries that converged had saddles at 1.177, 1.170 and 1.162 eV.

| Path (Å) | x | y | z | Energy (eV) |
| --- | --- | --- | --- | --- |
| 0.00 | 1.067 | 0.733 | 0.842 | 0.634 |
| 0.52 | 1.044 | 0.733 | 0.840 | 0.641 |
| 1.05 | 1.017 | 0.713 | 0.831 | 0.879 |
| 1.57 | 0.995 | 0.678 | 0.819 | 1.162 |
| 1.99 | 0.972 | 0.650 | 0.809 | 1.013 |
| 2.41 | 0.954 | 0.617 | 0.799 | 0.720 |
| 2.84 | 0.953 | 0.574 | 0.793 | 0.569 |
| 3.28 | 0.959 | 0.537 | 0.788 | 0.513 |
| 3.72 | 0.961 | 0.513 | 0.785 | 0.510 |

Hop 6 takes the ion from the site of atom 29 in cell [0 0 0] to that of atom 18. At the highest image its neighbours are Fe at 1.84, Pd at 2.47, F at 2.78, F at 2.80, O at 2.86, F at 3.01 Å. The tries that converged had saddles at 0.659, 0.662 and 0.660 eV.

| Path (Å) | x | y | z | Energy (eV) |
| --- | --- | --- | --- | --- |
| 0.00 | 0.114 | 0.732 | 0.854 | 0.000 |
| 0.37 | 0.135 | 0.727 | 0.858 | 0.009 |
| 0.71 | 0.158 | 0.718 | 0.863 | 0.060 |
| 1.05 | 0.183 | 0.713 | 0.870 | 0.187 |
| 1.40 | 0.203 | 0.720 | 0.879 | 0.415 |
| 1.75 | 0.223 | 0.730 | 0.889 | 0.596 |
| 2.11 | 0.248 | 0.737 | 0.899 | 0.659 |
| 2.64 | 0.296 | 0.740 | 0.913 | 0.548 |
| 3.17 | 0.319 | 0.752 | 0.919 | 0.509 |

Hop 7 takes the ion from the site of atom 30 in cell [0 1 0] to that of atom 7. At the highest image its neighbours are Fe at 1.80, F at 2.69, F at 2.69, F at 2.77, Fe at 2.87, F at 2.94 Å. The tries that converged had saddles at 0.878, 0.879 and 0.879 eV.

| Path (Å) | x | y | z | Energy (eV) |
| --- | --- | --- | --- | --- |
| 0.00 | 0.191 | 1.230 | 0.635 | 0.540 |
| 0.35 | 0.210 | 1.215 | 0.639 | 0.551 |
| 0.70 | 0.229 | 1.192 | 0.647 | 0.660 |
| 1.03 | 0.243 | 1.160 | 0.656 | 0.821 |
| 1.37 | 0.256 | 1.126 | 0.664 | 0.878 |
| 1.81 | 0.277 | 1.078 | 0.676 | 0.802 |
| 2.25 | 0.296 | 1.031 | 0.687 | 0.569 |
| 2.68 | 0.303 | 0.999 | 0.697 | 0.387 |
| 3.11 | 0.300 | 0.993 | 0.702 | 0.357 |

Hop 8 takes the ion from the site of atom 25 in cell [0 0 0] to that of atom 23. At the highest image its neighbours are Fe at 1.83, F at 2.56, F at 2.63, F at 2.70, Fe at 2.86, Fe at 2.91 Å. The tries that converged had saddles at 1.172, 1.168 and 1.177 eV.

| Path (Å) | x | y | z | Energy (eV) |
| --- | --- | --- | --- | --- |
| 0.00 | 0.465 | 0.515 | 0.767 | 0.621 |
| 0.55 | 0.479 | 0.502 | 0.764 | 0.639 |
| 1.10 | 0.520 | 0.477 | 0.752 | 0.931 |
| 1.66 | 0.574 | 0.466 | 0.736 | 1.168 |
| 2.03 | 0.617 | 0.452 | 0.726 | 1.063 |
| 2.40 | 0.661 | 0.442 | 0.717 | 0.796 |
| 2.79 | 0.694 | 0.450 | 0.710 | 0.634 |
| 3.18 | 0.716 | 0.463 | 0.704 | 0.585 |
| 3.57 | 0.734 | 0.472 | 0.700 | 0.582 |

Hop 9 takes the ion from the site of atom 20 in cell [0 0 0] to that of atom 7. At the highest image its neighbours are Fe at 1.82, F at 2.60, F at 2.62, F at 2.65, Fe at 2.86, Fe at 2.87 Å. The tries that converged had saddles at 1.141, 1.137 and 1.139 eV.

| Path (Å) | x | y | z | Energy (eV) |
| --- | --- | --- | --- | --- |
| 0.00 | 0.453 | 1.005 | 0.789 | 0.543 |
| 0.39 | 0.438 | 1.009 | 0.785 | 0.547 |
| 0.78 | 0.408 | 1.023 | 0.779 | 0.608 |
| 1.17 | 0.376 | 1.035 | 0.769 | 0.775 |
| 1.56 | 0.350 | 1.029 | 0.759 | 1.032 |
| 1.94 | 0.327 | 1.020 | 0.749 | 1.137 |
| 2.46 | 0.293 | 1.012 | 0.734 | 0.929 |
| 2.97 | 0.281 | 0.995 | 0.722 | 0.650 |
| 3.48 | 0.287 | 0.987 | 0.715 | 0.616 |

Hop 10 takes the ion from the site of atom 32 in cell [0 0 0] to that of atom 28. At the highest image its neighbours are Fe at 1.82, Pd at 2.59, F at 2.79, F at 2.84, O at 2.87, F at 3.12 Å. The tries that converged had saddles at 0.743, 0.742 and 0.745 eV.

| Path (Å) | x | y | z | Energy (eV) |
| --- | --- | --- | --- | --- |
| 0.00 | 0.449 | 0.284 | 0.131 | 0.101 |
| 0.36 | 0.458 | 0.301 | 0.127 | 0.115 |
| 0.72 | 0.467 | 0.320 | 0.122 | 0.172 |
| 1.06 | 0.468 | 0.350 | 0.115 | 0.316 |
| 1.41 | 0.456 | 0.387 | 0.106 | 0.538 |
| 1.76 | 0.442 | 0.427 | 0.097 | 0.689 |
| 2.11 | 0.429 | 0.468 | 0.087 | 0.742 |
| 2.60 | 0.417 | 0.526 | 0.074 | 0.668 |
| 3.09 | 0.411 | 0.569 | 0.065 | 0.577 |

Hop 11 takes the ion from the site of atom 18 in cell [0 −1 0] to that of atom 8. At the highest image its neighbours are Fe at 1.85, Pd at 2.48, F at 2.74, Pd at 2.95, O at 2.96, O at 3.06 Å. The tries that converged had saddles at 0.831, 0.828 and 0.828 eV.

| Path (Å) | x | y | z | Energy (eV) |
| --- | --- | --- | --- | --- |
| 0.00 | 0.324 | -0.211 | 0.921 | 0.578 |
| 0.43 | 0.318 | -0.177 | 0.920 | 0.601 |
| 0.86 | 0.302 | -0.113 | 0.915 | 0.739 |
| 1.27 | 0.276 | -0.049 | 0.907 | 0.828 |
| 1.73 | 0.250 | 0.021 | 0.897 | 0.712 |
| 2.18 | 0.227 | 0.084 | 0.886 | 0.426 |
| 2.62 | 0.200 | 0.142 | 0.877 | 0.115 |
| 3.04 | 0.173 | 0.184 | 0.875 | 0.022 |
| 3.45 | 0.153 | 0.219 | 0.875 | 0.004 |

Hop 12 takes the ion from the site of atom 13 in cell [0 0 0] to that of atom 5. At the highest image its neighbours are Fe at 1.84, F at 2.57, F at 2.66, F at 2.78, Fe at 2.79, Fe at 2.84 Å. The tries that converged had saddles at 1.153, 1.152 and 1.152 eV.

| Path (Å) | x | y | z | Energy (eV) |
| --- | --- | --- | --- | --- |
| 0.00 | 0.752 | 0.541 | 0.286 | 0.634 |
| 0.40 | 0.760 | 0.511 | 0.281 | 0.642 |
| 0.79 | 0.771 | 0.478 | 0.275 | 0.686 |
| 1.18 | 0.781 | 0.441 | 0.267 | 0.791 |
| 1.57 | 0.769 | 0.413 | 0.258 | 1.029 |
| 1.96 | 0.748 | 0.391 | 0.248 | 1.152 |
| 2.48 | 0.728 | 0.362 | 0.234 | 0.945 |
| 3.02 | 0.699 | 0.351 | 0.223 | 0.709 |
| 3.57 | 0.683 | 0.351 | 0.220 | 0.678 |

Hop 13 takes the ion from the site of atom 26 in cell [0 1 0] to that of atom 21. At the highest image its neighbours are Fe at 1.84, F at 2.57, F at 2.66, F at 2.79, Fe at 2.79, Fe at 2.81 Å. The tries that converged had saddles at 1.145, 1.148 and 1.151 eV.

| Path (Å) | x | y | z | Energy (eV) |
| --- | --- | --- | --- | --- |
| 0.00 | 0.264 | 1.077 | 0.263 | 0.676 |
| 0.56 | 0.252 | 1.075 | 0.261 | 0.697 |
| 1.13 | 0.222 | 1.068 | 0.251 | 0.888 |
| 1.70 | 0.200 | 1.037 | 0.236 | 1.145 |
| 2.12 | 0.178 | 1.014 | 0.225 | 1.010 |
| 2.53 | 0.168 | 0.982 | 0.215 | 0.770 |
| 2.95 | 0.179 | 0.945 | 0.208 | 0.677 |
| 3.38 | 0.191 | 0.909 | 0.201 | 0.637 |
| 3.80 | 0.197 | 0.881 | 0.197 | 0.636 |

Hop 14 takes the ion from the site of atom 24 in cell [0 −1 0] to that of atom 19. At the highest image its neighbours are Fe at 1.82, Pd at 2.57, F at 2.78, O at 2.84, F at 2.85, F at 3.17 Å. The tries that converged had saddles at 0.757, 0.758 and 0.757 eV.

| Path (Å) | x | y | z | Energy (eV) |
| --- | --- | --- | --- | --- |
| 0.00 | 0.544 | -0.146 | 0.419 | 0.587 |
| 0.32 | 0.536 | -0.122 | 0.416 | 0.616 |
| 0.65 | 0.530 | -0.088 | 0.407 | 0.715 |
| 0.98 | 0.520 | -0.050 | 0.398 | 0.757 |
| 1.43 | 0.504 | 0.001 | 0.386 | 0.678 |
| 1.87 | 0.487 | 0.050 | 0.374 | 0.441 |
| 2.30 | 0.479 | 0.094 | 0.364 | 0.174 |
| 2.72 | 0.490 | 0.123 | 0.356 | 0.070 |
| 3.13 | 0.501 | 0.144 | 0.351 | 0.050 |

Hop 15 takes the ion from the site of atom 32 in cell [1 0 0] to that of atom 10. At the highest image its neighbours are Fe at 1.80, F at 2.67, Fe at 2.87, O at 2.91, F at 2.92, F at 3.14 Å. The tries that converged had saddles at 1.105, 1.105 and 1.104 eV.

| Path (Å) | x | y | z | Energy (eV) |
| --- | --- | --- | --- | --- |
| 0.00 | 1.429 | 0.258 | 0.138 | 0.520 |
| 0.35 | 1.411 | 0.254 | 0.139 | 0.551 |
| 0.70 | 1.375 | 0.250 | 0.140 | 0.680 |
| 1.04 | 1.319 | 0.256 | 0.140 | 0.906 |
| 1.38 | 1.261 | 0.263 | 0.140 | 1.055 |
| 1.72 | 1.201 | 0.269 | 0.140 | 1.104 |
| 2.23 | 1.119 | 0.265 | 0.140 | 0.952 |
| 2.75 | 1.030 | 0.276 | 0.138 | 0.628 |
| 3.29 | 0.959 | 0.309 | 0.135 | 0.576 |

Hop 16 takes the ion from the site of atom 30 in cell [1 0 0] to that of atom 23. At the highest image its neighbours are Fe at 1.80, F at 2.63, F at 2.64, F at 2.64, Fe at 2.86, F at 3.26 Å. The tries that converged had saddles at 0.983, 0.988 and 0.984 eV.

| Path (Å) | x | y | z | Energy (eV) |
| --- | --- | --- | --- | --- |
| 0.00 | 1.107 | 0.292 | 0.629 | 0.613 |
| 0.41 | 1.074 | 0.328 | 0.632 | 0.612 |
| 0.83 | 1.041 | 0.367 | 0.637 | 0.657 |
| 1.25 | 0.991 | 0.395 | 0.646 | 0.865 |
| 1.68 | 0.938 | 0.419 | 0.656 | 0.983 |
| 2.14 | 0.885 | 0.443 | 0.667 | 0.901 |
| 2.60 | 0.837 | 0.463 | 0.679 | 0.644 |
| 3.09 | 0.798 | 0.474 | 0.689 | 0.395 |
| 3.59 | 0.776 | 0.477 | 0.692 | 0.359 |

Hop 17 takes the ion from the site of atom 28 in cell [1 0 0] to that of atom 16. At the highest image its neighbours are Fe at 1.84, Pd at 2.48, F at 2.81, O at 2.93, F at 3.07, Pd at 3.11 Å. The tries that converged had saddles at 0.815, 0.819 and 0.815 eV.

| Path (Å) | x | y | z | Energy (eV) |
| --- | --- | --- | --- | --- |
| 0.00 | 1.379 | 0.603 | 0.065 | 0.539 |
| 0.45 | 1.329 | 0.649 | 0.068 | 0.577 |
| 0.89 | 1.261 | 0.698 | 0.073 | 0.732 |
| 1.32 | 1.196 | 0.730 | 0.081 | 0.815 |
| 1.70 | 1.138 | 0.759 | 0.090 | 0.728 |
| 2.08 | 1.084 | 0.786 | 0.098 | 0.519 |
| 2.47 | 1.033 | 0.809 | 0.107 | 0.238 |
| 2.87 | 0.986 | 0.822 | 0.110 | 0.119 |
| 3.28 | 0.952 | 0.837 | 0.111 | 0.100 |

Hop 18 takes the ion from the site of atom 19 in cell [−1 0 0] to that of atom 15. At the highest image its neighbours are Fe at 1.80, F at 2.68, Fe at 2.88, O at 2.90, F at 2.92, F at 3.13 Å. The tries that converged had saddles at 1.132, 1.132 and 1.134 eV.

| Path (Å) | x | y | z | Energy (eV) |
| --- | --- | --- | --- | --- |
| 0.00 | -0.478 | 0.168 | 0.345 | 0.553 |
| 0.42 | -0.453 | 0.174 | 0.343 | 0.598 |
| 0.83 | -0.397 | 0.172 | 0.342 | 0.821 |
| 1.25 | -0.326 | 0.163 | 0.342 | 1.053 |
| 1.67 | -0.253 | 0.155 | 0.342 | 1.132 |
| 2.07 | -0.187 | 0.157 | 0.342 | 1.043 |
| 2.49 | -0.121 | 0.161 | 0.342 | 0.749 |
| 2.91 | -0.055 | 0.138 | 0.346 | 0.611 |
| 3.33 | -0.008 | 0.116 | 0.349 | 0.590 |

Hop 19 takes the ion from the site of atom 27 in cell [1 0 0] to that of atom 24. At the highest image its neighbours are Fe at 1.84, Pd at 2.51, F at 2.81, O at 2.91, Pd at 3.02, Pd at 3.12 Å. The tries that converged had saddles at 0.826, 0.828 and 0.826 eV.

| Path (Å) | x | y | z | Energy (eV) |
| --- | --- | --- | --- | --- |
| 0.00 | 1.004 | 0.587 | 0.372 | 0.051 |
| 0.45 | 0.972 | 0.601 | 0.372 | 0.065 |
| 0.89 | 0.924 | 0.615 | 0.375 | 0.175 |
| 1.32 | 0.866 | 0.641 | 0.384 | 0.488 |
| 1.75 | 0.805 | 0.673 | 0.394 | 0.730 |
| 2.19 | 0.740 | 0.707 | 0.404 | 0.826 |
| 2.60 | 0.681 | 0.739 | 0.412 | 0.739 |
| 3.02 | 0.621 | 0.783 | 0.418 | 0.596 |
| 3.46 | 0.575 | 0.822 | 0.420 | 0.565 |

Hop 20 takes the ion from the site of atom 26 in cell [0 0 0] to that of atom 15. At the highest image its neighbours are Fe at 1.80, F at 2.68, F at 2.72, F at 2.74, Fe at 2.99, Fe at 2.99 Å. The tries that converged had saddles at 1.050, 1.050 and 1.051 eV.

| Path (Å) | x | y | z | Energy (eV) |
| --- | --- | --- | --- | --- |
| 0.00 | 0.261 | 0.075 | 0.272 | 0.551 |
| 0.41 | 0.252 | 0.060 | 0.277 | 0.564 |
| 0.82 | 0.237 | 0.044 | 0.284 | 0.617 |
| 1.23 | 0.208 | 0.036 | 0.294 | 0.761 |
| 1.64 | 0.165 | 0.046 | 0.304 | 0.974 |
| 2.06 | 0.122 | 0.058 | 0.316 | 1.050 |
| 2.57 | 0.076 | 0.067 | 0.329 | 0.921 |
| 3.09 | 0.042 | 0.078 | 0.342 | 0.659 |
| 3.60 | 0.033 | 0.093 | 0.348 | 0.638 |

Hop 21 takes the ion from the site of atom 10 in cell [0 0 0] to that of atom 5. At the highest image its neighbours are Fe at 1.80, F at 2.68, F at 2.72, F at 2.75, Fe at 2.97, Fe at 3.01 Å. The tries that converged had saddles at 1.032, 1.032 and 1.034 eV.

| Path (Å) | x | y | z | Energy (eV) |
| --- | --- | --- | --- | --- |
| 0.00 | 0.918 | 0.335 | 0.135 | 0.643 |
| 0.39 | 0.915 | 0.339 | 0.138 | 0.636 |
| 0.79 | 0.900 | 0.355 | 0.145 | 0.717 |
| 1.19 | 0.867 | 0.359 | 0.156 | 0.944 |
| 1.61 | 0.829 | 0.368 | 0.167 | 1.032 |
| 2.11 | 0.778 | 0.381 | 0.180 | 0.930 |
| 2.62 | 0.729 | 0.388 | 0.193 | 0.666 |
| 3.15 | 0.704 | 0.369 | 0.203 | 0.548 |
| 3.69 | 0.688 | 0.349 | 0.212 | 0.519 |

Hop 22 takes the ion from the site of atom 20 in cell [0 −1 0] to that of atom 12. At the highest image its neighbours are Fe at 1.81, F at 2.64, F at 2.65, F at 2.69, Fe at 2.91, F at 3.22 Å. The tries that converged had saddles at 1.016, 1.017 and 1.017 eV.

| Path (Å) | x | y | z | Energy (eV) |
| --- | --- | --- | --- | --- |
| 0.00 | 0.479 | 0.006 | 0.798 | 0.412 |
| 0.37 | 0.489 | 0.008 | 0.799 | 0.425 |
| 0.74 | 0.504 | 0.016 | 0.802 | 0.523 |
| 1.13 | 0.519 | 0.035 | 0.810 | 0.762 |
| 1.52 | 0.537 | 0.057 | 0.820 | 0.951 |
| 1.92 | 0.558 | 0.082 | 0.829 | 1.016 |
| 2.46 | 0.593 | 0.112 | 0.840 | 0.859 |
| 3.01 | 0.614 | 0.161 | 0.850 | 0.633 |
| 3.56 | 0.617 | 0.217 | 0.853 | 0.614 |

Hop 23 takes the ion from the site of atom 25 in cell [0 0 0] to that of atom 7. At the highest image its neighbours are Fe at 1.81, F at 2.62, F at 2.62, F at 2.75, Fe at 2.90, F at 2.91 Å. The tries that converged had saddles at 1.144, 1.142 and 1.151 eV.

| Path (Å) | x | y | z | Energy (eV) |
| --- | --- | --- | --- | --- |
| 0.00 | 0.427 | 0.549 | 0.768 | 0.540 |
| 0.44 | 0.410 | 0.574 | 0.766 | 0.562 |
| 0.87 | 0.375 | 0.622 | 0.761 | 0.707 |
| 1.27 | 0.346 | 0.680 | 0.752 | 1.021 |
| 1.68 | 0.321 | 0.736 | 0.742 | 1.142 |
| 2.15 | 0.293 | 0.804 | 0.732 | 0.979 |
| 2.63 | 0.273 | 0.874 | 0.723 | 0.668 |
| 3.12 | 0.269 | 0.922 | 0.719 | 0.575 |
| 3.63 | 0.276 | 0.948 | 0.716 | 0.583 |

Hop 24 takes the ion from the site of atom 7 in cell [0 0 0] to that of atom 6. At the highest image its neighbours are Fe at 1.81, F at 2.62, F at 2.63, F at 2.71, Fe at 2.91, F at 3.00 Å. The tries that converged had saddles at 1.208, 1.207 and 1.207 eV.

| Path (Å) | x | y | z | Energy (eV) |
| --- | --- | --- | --- | --- |
| 0.00 | 0.303 | 0.986 | 0.709 | 0.717 |
| 0.51 | 0.343 | 0.991 | 0.705 | 0.761 |
| 1.02 | 0.420 | 0.998 | 0.703 | 1.068 |
| 1.50 | 0.501 | 0.998 | 0.704 | 1.207 |
| 1.88 | 0.567 | 0.995 | 0.704 | 1.125 |
| 2.25 | 0.630 | 0.989 | 0.704 | 0.904 |
| 2.64 | 0.690 | 0.980 | 0.705 | 0.655 |
| 3.03 | 0.733 | 0.968 | 0.708 | 0.557 |
| 3.44 | 0.764 | 0.958 | 0.712 | 0.540 |

Hop 25 takes the ion from the site of atom 25 in cell [0 0 0] to that of atom 12. At the highest image its neighbours are Fe at 1.80, F at 2.68, F at 2.72, F at 2.80, F at 2.86, Fe at 2.92 Å. The tries that converged had saddles at 0.936, 0.944 and 0.932 eV.

| Path (Å) | x | y | z | Energy (eV) |
| --- | --- | --- | --- | --- |
| 0.00 | 0.474 | 0.508 | 0.779 | 0.415 |
| 0.65 | 0.492 | 0.499 | 0.783 | 0.395 |
| 1.30 | 0.520 | 0.487 | 0.791 | 0.423 |
| 1.96 | 0.559 | 0.435 | 0.807 | 0.737 |
| 2.62 | 0.591 | 0.366 | 0.825 | 0.932 |
| 3.07 | 0.615 | 0.320 | 0.836 | 0.833 |
| 3.53 | 0.634 | 0.278 | 0.847 | 0.599 |
| 4.01 | 0.634 | 0.263 | 0.853 | 0.568 |
| 4.50 | 0.634 | 0.264 | 0.854 | 0.583 |

Hop 26 takes the ion from the site of atom 26 in cell [0 0 0] to that of atom 19. At the highest image its neighbours are Fe at 1.83, F at 2.60, F at 2.67, Fe at 2.68, F at 2.70, Fe at 2.88 Å. The tries that converged had saddles at 1.145, 1.144 and 1.144 eV.

| Path (Å) | x | y | z | Energy (eV) |
| --- | --- | --- | --- | --- |
| 0.00 | 0.306 | 0.076 | 0.272 | 0.591 |
| 0.49 | 0.343 | 0.064 | 0.278 | 0.604 |
| 0.97 | 0.388 | 0.050 | 0.287 | 0.714 |
| 1.44 | 0.428 | 0.058 | 0.298 | 1.003 |
| 1.89 | 0.460 | 0.075 | 0.310 | 1.144 |
| 2.29 | 0.486 | 0.085 | 0.321 | 1.003 |
| 2.67 | 0.506 | 0.100 | 0.330 | 0.739 |
| 3.04 | 0.507 | 0.129 | 0.336 | 0.651 |
| 3.40 | 0.506 | 0.150 | 0.340 | 0.632 |

Hop 27 takes the ion from the site of atom 32 in cell [0 1 0] to that of atom 14. At the highest image its neighbours are Fe at 1.81, F at 2.59, F at 2.63, F at 2.71, Fe at 2.85, F at 2.91 Å. The tries that converged had saddles at 1.286, 1.288 and 1.287 eV.

| Path (Å) | x | y | z | Energy (eV) |
| --- | --- | --- | --- | --- |
| 0.00 | 0.446 | 1.238 | 0.142 | 0.668 |
| 0.48 | 0.447 | 1.210 | 0.145 | 0.698 |
| 0.98 | 0.473 | 1.150 | 0.155 | 1.042 |
| 1.49 | 0.511 | 1.082 | 0.167 | 1.286 |
| 1.91 | 0.544 | 1.020 | 0.177 | 1.177 |
| 2.35 | 0.581 | 0.960 | 0.186 | 0.882 |
| 2.78 | 0.629 | 0.907 | 0.193 | 0.678 |
| 3.21 | 0.670 | 0.868 | 0.198 | 0.597 |
| 3.64 | 0.701 | 0.841 | 0.202 | 0.576 |

Hop 28 takes the ion from the site of atom 23 in cell [0 0 0] to that of atom 22. At the highest image its neighbours are Fe at 1.83, F at 2.60, F at 2.69, F at 2.78, Fe at 2.79, Fe at 2.93 Å. The tries that converged had saddles at 1.070, 1.079 and 1.076 eV.

| Path (Å) | x | y | z | Energy (eV) |
| --- | --- | --- | --- | --- |
| 0.00 | 0.785 | 0.473 | 0.698 | 0.637 |
| 0.62 | 0.813 | 0.469 | 0.704 | 0.629 |
| 1.24 | 0.851 | 0.449 | 0.712 | 0.662 |
| 1.85 | 0.898 | 0.432 | 0.726 | 0.819 |
| 2.46 | 0.933 | 0.452 | 0.742 | 1.070 |
| 2.95 | 0.958 | 0.465 | 0.757 | 0.921 |
| 3.46 | 0.969 | 0.478 | 0.769 | 0.664 |
| 3.98 | 0.964 | 0.486 | 0.774 | 0.614 |
| 4.49 | 0.961 | 0.486 | 0.776 | 0.620 |

Hop 29 takes the ion from the site of atom 19 in cell [0 0 0] to that of atom 9. At the highest image its neighbours are Fe at 1.81, F at 2.59, F at 2.63, F at 2.70, Fe at 2.88, F at 2.91 Å. The tries that converged had saddles at 1.298, 1.297 and 1.293 eV.

| Path (Å) | x | y | z | Energy (eV) |
| --- | --- | --- | --- | --- |
| 0.00 | 0.505 | 0.187 | 0.341 | 0.669 |
| 0.41 | 0.504 | 0.207 | 0.339 | 0.678 |
| 0.81 | 0.492 | 0.246 | 0.334 | 0.825 |
| 1.20 | 0.466 | 0.296 | 0.325 | 1.176 |
| 1.57 | 0.438 | 0.346 | 0.316 | 1.293 |
| 2.13 | 0.394 | 0.426 | 0.303 | 1.093 |
| 2.68 | 0.340 | 0.499 | 0.293 | 0.746 |
| 3.21 | 0.285 | 0.552 | 0.286 | 0.617 |
| 3.73 | 0.249 | 0.585 | 0.281 | 0.587 |

Hop 30 takes the ion from the site of atom 31 in cell [0 0 0] to that of atom 11. At the highest image its neighbours are Fe at 1.81, Pd at 2.66, O at 2.89, F at 2.90, F at 2.91, Pd at 3.24 Å. The tries that converged had saddles at 0.827, 0.822 and 0.828 eV.

| Path (Å) | x | y | z | Energy (eV) |
| --- | --- | --- | --- | --- |
| 0.00 | 0.459 | 0.706 | 0.563 | 0.612 |
| 0.45 | 0.447 | 0.716 | 0.565 | 0.620 |
| 0.89 | 0.399 | 0.732 | 0.574 | 0.756 |
| 1.32 | 0.352 | 0.746 | 0.586 | 0.822 |
| 1.83 | 0.294 | 0.766 | 0.600 | 0.735 |
| 2.34 | 0.238 | 0.786 | 0.612 | 0.469 |
| 2.85 | 0.198 | 0.786 | 0.623 | 0.256 |
| 3.35 | 0.176 | 0.769 | 0.629 | 0.197 |
| 3.86 | 0.151 | 0.753 | 0.634 | 0.171 |

Hop 31 takes the ion from the site of atom 32 in cell [0 0 0] to that of atom 5. At the highest image its neighbours are Fe at 1.83, F at 2.60, Fe at 2.66, F at 2.68, F at 2.69, Fe at 2.85 Å. The tries that converged had saddles at 1.128, 1.128 and 1.132 eV.

| Path (Å) | x | y | z | Energy (eV) |
| --- | --- | --- | --- | --- |
| 0.00 | 0.442 | 0.273 | 0.144 | 0.634 |
| 0.37 | 0.442 | 0.295 | 0.147 | 0.653 |
| 0.75 | 0.444 | 0.324 | 0.153 | 0.741 |
| 1.14 | 0.465 | 0.341 | 0.162 | 0.996 |
| 1.55 | 0.491 | 0.352 | 0.173 | 1.128 |
| 1.98 | 0.522 | 0.368 | 0.185 | 0.990 |
| 2.44 | 0.561 | 0.376 | 0.196 | 0.711 |
| 2.91 | 0.605 | 0.362 | 0.205 | 0.597 |
| 3.38 | 0.641 | 0.351 | 0.211 | 0.575 |

Hop 32 takes the ion from the site of atom 21 in cell [1 0 0] to that of atom 14. At the highest image its neighbours are Fe at 1.80, F at 2.63, F at 2.68, F at 2.71, F at 3.07, Fe at 3.08 Å. The tries that converged had saddles at 1.206, 1.207 and 1.208 eV.

| Path (Å) | x | y | z | Energy (eV) |
| --- | --- | --- | --- | --- |
| 0.00 | 1.169 | 0.858 | 0.192 | 0.669 |
| 0.45 | 1.136 | 0.840 | 0.196 | 0.711 |
| 0.91 | 1.084 | 0.824 | 0.199 | 0.896 |
| 1.38 | 1.015 | 0.813 | 0.200 | 1.133 |
| 1.85 | 0.940 | 0.806 | 0.202 | 1.206 |
| 2.21 | 0.879 | 0.808 | 0.203 | 1.142 |
| 2.57 | 0.818 | 0.813 | 0.205 | 0.942 |
| 2.94 | 0.761 | 0.817 | 0.206 | 0.720 |
| 3.34 | 0.732 | 0.822 | 0.206 | 0.672 |

Hop 33 takes the ion from the site of atom 11 in cell [1 0 0] to that of atom 6. At the highest image its neighbours are Fe at 1.81, F at 2.61, F at 2.64, F at 2.78, Fe at 2.82, F at 2.98 Å. The tries that converged had saddles at 1.313, 1.312 and 1.313 eV.

| Path (Å) | x | y | z | Energy (eV) |
| --- | --- | --- | --- | --- |
| 0.00 | 1.120 | 0.755 | 0.640 | 0.716 |
| 0.53 | 1.104 | 0.748 | 0.645 | 0.748 |
| 1.07 | 1.061 | 0.755 | 0.657 | 1.047 |
| 1.60 | 1.004 | 0.784 | 0.671 | 1.312 |
| 2.04 | 0.948 | 0.813 | 0.682 | 1.206 |
| 2.48 | 0.894 | 0.843 | 0.692 | 0.909 |
| 2.92 | 0.850 | 0.883 | 0.701 | 0.692 |
| 3.35 | 0.821 | 0.919 | 0.706 | 0.621 |
| 3.78 | 0.806 | 0.941 | 0.710 | 0.610 |

Hop 34 takes the ion from the site of atom 13 in cell [−1 0 0] to that of atom 9. At the highest image its neighbours are Fe at 1.80, F at 2.62, F at 2.66, F at 2.70, Fe at 3.05, F at 3.10 Å. The tries that converged had saddles at 1.216, 1.221 and 1.218 eV.

| Path (Å) | x | y | z | Energy (eV) |
| --- | --- | --- | --- | --- |
| 0.00 | -0.222 | 0.567 | 0.291 | 0.674 |
| 0.39 | -0.195 | 0.581 | 0.288 | 0.699 |
| 0.76 | -0.159 | 0.595 | 0.285 | 0.806 |
| 1.12 | -0.111 | 0.605 | 0.284 | 1.004 |
| 1.47 | -0.058 | 0.613 | 0.283 | 1.159 |
| 1.81 | -0.002 | 0.618 | 0.282 | 1.216 |
| 2.31 | 0.083 | 0.616 | 0.279 | 1.122 |
| 2.82 | 0.166 | 0.609 | 0.277 | 0.796 |
| 3.34 | 0.219 | 0.603 | 0.278 | 0.678 |

Hop 35 takes the ion from the site of atom 30 in cell [0 0 0] to that of atom 17. At the highest image its neighbours are Fe at 1.81, F at 2.63, Fe at 2.74, F at 2.78, O at 2.87, F at 3.12 Å. The tries that converged had saddles at 1.141, 1.142 and 1.141 eV.

| Path (Å) | x | y | z | Energy (eV) |
| --- | --- | --- | --- | --- |
| 0.00 | 0.171 | 0.242 | 0.625 | 0.549 |
| 0.38 | 0.208 | 0.225 | 0.628 | 0.573 |
| 0.76 | 0.254 | 0.208 | 0.631 | 0.673 |
| 1.16 | 0.320 | 0.198 | 0.632 | 0.982 |
| 1.58 | 0.388 | 0.195 | 0.631 | 1.141 |
| 2.08 | 0.473 | 0.195 | 0.631 | 0.999 |
| 2.59 | 0.550 | 0.203 | 0.632 | 0.644 |
| 3.11 | 0.605 | 0.214 | 0.629 | 0.406 |
| 3.63 | 0.641 | 0.215 | 0.624 | 0.357 |

Hop 36 takes the ion from the site of atom 21 in cell [0 0 0] to that of atom 9. At the highest image its neighbours are Fe at 1.81, F at 2.60, F at 2.61, F at 2.65, Fe at 2.88, F at 3.04 Å. The tries that converged had saddles at 1.262, 1.262 and 1.261 eV.

| Path (Å) | x | y | z | Energy (eV) |
| --- | --- | --- | --- | --- |
| 0.00 | 0.193 | 0.842 | 0.194 | 0.670 |
| 0.44 | 0.182 | 0.824 | 0.202 | 0.696 |
| 0.89 | 0.165 | 0.801 | 0.212 | 0.816 |
| 1.34 | 0.170 | 0.757 | 0.224 | 1.104 |
| 1.81 | 0.186 | 0.708 | 0.237 | 1.261 |
| 2.18 | 0.197 | 0.671 | 0.248 | 1.188 |
| 2.57 | 0.209 | 0.634 | 0.259 | 0.935 |
| 2.97 | 0.224 | 0.609 | 0.269 | 0.715 |
| 3.37 | 0.231 | 0.604 | 0.275 | 0.674 |

Hop 37 takes the ion from the site of atom 30 in cell [1 0 0] to that of atom 17. At the highest image its neighbours are Fe at 1.80, F at 2.59, F at 2.60, O at 2.82, F at 2.85, Fe at 3.09 Å. The tries that converged had saddles at 1.075, 1.077 and 1.076 eV.

| Path (Å) | x | y | z | Energy (eV) |
| --- | --- | --- | --- | --- |
| 0.00 | 1.114 | 0.276 | 0.623 | 0.550 |
| 0.44 | 1.078 | 0.282 | 0.620 | 0.589 |
| 0.87 | 1.025 | 0.281 | 0.616 | 0.813 |
| 1.28 | 0.970 | 0.272 | 0.614 | 1.033 |
| 1.68 | 0.911 | 0.264 | 0.612 | 1.075 |
| 2.15 | 0.834 | 0.266 | 0.613 | 0.982 |
| 2.61 | 0.762 | 0.267 | 0.614 | 0.604 |
| 3.05 | 0.714 | 0.245 | 0.617 | 0.393 |
| 3.49 | 0.687 | 0.223 | 0.620 | 0.357 |

Hop 38 takes the ion from the site of atom 14 in cell [0 0 0] to that of atom 13. At the highest image its neighbours are Fe at 1.81, F at 2.60, F at 2.62, F at 2.66, Fe at 2.87, F at 3.04 Å. The tries that converged had saddles at 1.259, 1.261 and 1.259 eV.

| Path (Å) | x | y | z | Energy (eV) |
| --- | --- | --- | --- | --- |
| 0.00 | 0.718 | 0.821 | 0.209 | 0.680 |
| 0.52 | 0.730 | 0.811 | 0.217 | 0.755 |
| 1.03 | 0.748 | 0.769 | 0.231 | 1.104 |
| 1.55 | 0.764 | 0.717 | 0.246 | 1.259 |
| 1.93 | 0.777 | 0.678 | 0.256 | 1.156 |
| 2.30 | 0.787 | 0.639 | 0.266 | 0.916 |
| 2.68 | 0.779 | 0.613 | 0.276 | 0.751 |
| 3.07 | 0.763 | 0.598 | 0.283 | 0.683 |
| 3.47 | 0.758 | 0.582 | 0.290 | 0.671 |

Hop 39 takes the ion from the site of atom 29 in cell [0 0 0] to that of atom 25. At the highest image its neighbours are Fe at 1.82, F at 2.62, F at 2.63, F at 2.66, Fe at 2.70, Fe at 2.87 Å. The tries that converged had saddles at 1.097, 1.092 and 1.093 eV.

| Path (Å) | x | y | z | Energy (eV) |
| --- | --- | --- | --- | --- |
| 0.00 | 0.085 | 0.756 | 0.842 | 0.585 |
| 0.38 | 0.102 | 0.759 | 0.840 | 0.584 |
| 0.73 | 0.135 | 0.753 | 0.837 | 0.644 |
| 1.07 | 0.176 | 0.746 | 0.831 | 0.800 |
| 1.40 | 0.216 | 0.726 | 0.824 | 1.007 |
| 1.74 | 0.255 | 0.707 | 0.815 | 1.092 |
| 2.40 | 0.337 | 0.663 | 0.799 | 0.816 |
| 3.08 | 0.396 | 0.599 | 0.785 | 0.548 |
| 3.77 | 0.425 | 0.549 | 0.776 | 0.509 |

Hop 40 takes the ion from the site of atom 12 in cell [−1 0 0] to that of atom 8. At the highest image its neighbours are Fe at 1.80, F at 2.80, F at 2.83, F at 2.85, Fe at 2.86, O at 2.90 Å. The tries that converged had saddles at 1.176, 1.182 and 1.182 eV.

| Path (Å) | x | y | z | Energy (eV) |
| --- | --- | --- | --- | --- |
| 0.00 | -0.379 | 0.270 | 0.858 | 0.579 |
| 0.52 | -0.357 | 0.280 | 0.856 | 0.618 |
| 1.05 | -0.292 | 0.287 | 0.855 | 0.961 |
| 1.57 | -0.208 | 0.287 | 0.858 | 1.176 |
| 2.04 | -0.127 | 0.281 | 0.859 | 1.084 |
| 2.51 | -0.047 | 0.268 | 0.858 | 0.805 |
| 2.98 | 0.022 | 0.254 | 0.861 | 0.540 |
| 3.46 | 0.065 | 0.248 | 0.866 | 0.431 |
| 3.94 | 0.095 | 0.248 | 0.870 | 0.416 |

Hop 41 takes the ion from the site of atom 25 in cell [0 0 0] to that of atom 22. At the highest image its neighbours are Fe at 1.81, F at 2.61, F at 2.61, F at 2.64, Fe at 2.85, F at 3.06 Å. The tries that converged had saddles at 1.206, 1.204 and 1.202 eV.

| Path (Å) | x | y | z | Energy (eV) |
| --- | --- | --- | --- | --- |
| 0.00 | 0.467 | 0.522 | 0.772 | 0.630 |
| 0.54 | 0.509 | 0.511 | 0.777 | 0.641 |
| 1.06 | 0.562 | 0.494 | 0.782 | 0.714 |
| 1.56 | 0.647 | 0.480 | 0.785 | 1.021 |
| 2.07 | 0.734 | 0.475 | 0.785 | 1.202 |
| 2.51 | 0.808 | 0.476 | 0.786 | 1.106 |
| 2.96 | 0.878 | 0.478 | 0.785 | 0.815 |
| 3.41 | 0.925 | 0.485 | 0.783 | 0.612 |
| 3.84 | 0.945 | 0.489 | 0.782 | 0.584 |

Hop 42 takes the ion from the site of atom 21 in cell [1 0 0] to that of atom 16. At the highest image its neighbours are Fe at 1.82, Fe at 2.58, F at 2.61, F at 2.70, F at 2.74, F at 2.90 Å. The tries that converged had saddles at 1.025, 1.024 and 1.027 eV.

| Path (Å) | x | y | z | Energy (eV) |
| --- | --- | --- | --- | --- |
| 0.00 | 1.202 | 0.841 | 0.189 | 0.538 |
| 0.49 | 1.198 | 0.829 | 0.185 | 0.589 |
| 0.97 | 1.178 | 0.812 | 0.173 | 0.867 |
| 1.44 | 1.151 | 0.796 | 0.161 | 1.024 |
| 1.91 | 1.116 | 0.778 | 0.149 | 0.930 |
| 2.36 | 1.071 | 0.780 | 0.138 | 0.782 |
| 2.81 | 1.026 | 0.796 | 0.129 | 0.714 |
| 3.25 | 0.981 | 0.812 | 0.122 | 0.682 |
| 3.69 | 0.935 | 0.826 | 0.116 | 0.672 |

Hop 43 takes the ion from the site of atom 27 in cell [1 0 0] to that of atom 13. At the highest image its neighbours are Fe at 1.82, Fe at 2.58, F at 2.61, F at 2.71, F at 2.73, F at 2.92 Å. The tries that converged had saddles at 1.045, 1.044 and 1.044 eV.

| Path (Å) | x | y | z | Energy (eV) |
| --- | --- | --- | --- | --- |
| 0.00 | 1.013 | 0.599 | 0.367 | 0.677 |
| 0.44 | 0.966 | 0.615 | 0.361 | 0.689 |
| 0.88 | 0.919 | 0.632 | 0.353 | 0.724 |
| 1.32 | 0.877 | 0.645 | 0.344 | 0.794 |
| 1.77 | 0.833 | 0.646 | 0.334 | 0.943 |
| 2.22 | 0.800 | 0.628 | 0.323 | 1.044 |
| 2.71 | 0.771 | 0.612 | 0.310 | 0.887 |
| 3.20 | 0.751 | 0.595 | 0.299 | 0.612 |
| 3.68 | 0.748 | 0.583 | 0.294 | 0.563 |

Hop 44 takes the ion from the site of atom 7 in cell [1 0 0] to that of atom 6. At the highest image its neighbours are Fe at 1.80, F at 2.63, F at 2.70, F at 2.75, Fe at 2.94, F at 3.05 Å. The tries that converged had saddles at 1.148, 1.151 and 1.142 eV.

| Path (Å) | x | y | z | Energy (eV) |
| --- | --- | --- | --- | --- |
| 0.00 | 1.248 | 0.970 | 0.713 | 0.714 |
| 0.42 | 1.226 | 0.957 | 0.715 | 0.727 |
| 0.83 | 1.183 | 0.948 | 0.718 | 0.841 |
| 1.24 | 1.116 | 0.954 | 0.720 | 1.061 |
| 1.66 | 1.045 | 0.961 | 0.721 | 1.142 |
| 2.08 | 0.974 | 0.957 | 0.721 | 1.077 |
| 2.51 | 0.909 | 0.949 | 0.720 | 0.854 |
| 2.95 | 0.849 | 0.943 | 0.719 | 0.586 |
| 3.40 | 0.811 | 0.953 | 0.717 | 0.544 |

Hop 45 takes the ion from the site of atom 25 in cell [1 0 0] to that of atom 22. At the highest image its neighbours are Fe at 1.80, F at 2.57, F at 2.72, F at 2.90, F at 2.94, Fe at 3.05 Å. The tries that converged had saddles at 1.170, 1.171 and 1.169 eV.

| Path (Å) | x | y | z | Energy (eV) |
| --- | --- | --- | --- | --- |
| 0.00 | 1.426 | 0.527 | 0.771 | 0.632 |
| 0.43 | 1.405 | 0.529 | 0.769 | 0.664 |
| 0.86 | 1.354 | 0.526 | 0.767 | 0.847 |
| 1.28 | 1.292 | 0.514 | 0.765 | 1.092 |
| 1.71 | 1.225 | 0.506 | 0.765 | 1.169 |
| 2.19 | 1.142 | 0.511 | 0.766 | 1.071 |
| 2.66 | 1.063 | 0.522 | 0.768 | 0.770 |
| 3.12 | 1.011 | 0.509 | 0.772 | 0.605 |
| 3.58 | 0.978 | 0.494 | 0.776 | 0.579 |

Hop 46 takes the ion from the site of atom 30 in cell [0 0 0] to that of atom 11. At the highest image its neighbours are Fe at 1.80, F at 2.59, Fe at 2.76, F at 2.85, O at 2.88, F at 2.94 Å. The tries that converged had saddles at 1.062, 1.062 and 1.062 eV.

| Path (Å) | x | y | z | Energy (eV) |
| --- | --- | --- | --- | --- |
| 0.00 | 0.131 | 0.282 | 0.625 | 0.612 |
| 0.44 | 0.124 | 0.313 | 0.629 | 0.615 |
| 0.89 | 0.112 | 0.363 | 0.634 | 0.687 |
| 1.35 | 0.110 | 0.433 | 0.638 | 0.937 |
| 1.81 | 0.114 | 0.506 | 0.638 | 1.062 |
| 2.28 | 0.113 | 0.583 | 0.638 | 0.966 |
| 2.76 | 0.113 | 0.659 | 0.639 | 0.703 |
| 3.26 | 0.121 | 0.719 | 0.639 | 0.420 |
| 3.76 | 0.132 | 0.744 | 0.638 | 0.357 |

Hop 47 takes the ion from the site of atom 27 in cell [0 0 0] to that of atom 9. At the highest image its neighbours are Fe at 1.82, F at 2.58, Fe at 2.59, F at 2.59, F at 2.64, Fe at 2.99 Å. The tries that converged had saddles at 1.267, 1.266 and 1.270 eV.

| Path (Å) | x | y | z | Energy (eV) |
| --- | --- | --- | --- | --- |
| 0.00 | 0.036 | 0.588 | 0.368 | 0.671 |
| 0.53 | 0.049 | 0.617 | 0.360 | 0.710 |
| 1.08 | 0.057 | 0.652 | 0.349 | 0.813 |
| 1.64 | 0.072 | 0.682 | 0.333 | 1.054 |
| 2.19 | 0.115 | 0.676 | 0.317 | 1.266 |
| 2.61 | 0.156 | 0.663 | 0.305 | 1.122 |
| 3.05 | 0.198 | 0.646 | 0.294 | 0.780 |
| 3.49 | 0.218 | 0.626 | 0.286 | 0.602 |
| 3.96 | 0.227 | 0.609 | 0.281 | 0.564 |

Hop 48 takes the ion from the site of atom 16 in cell [0 0 0] to that of atom 14. At the highest image its neighbours are Fe at 1.82, Fe at 2.58, F at 2.58, F at 2.59, F at 2.64, Fe at 2.99 Å. The tries that converged had saddles at 1.256, 1.254 and 1.259 eV.

| Path (Å) | x | y | z | Energy (eV) |
| --- | --- | --- | --- | --- |
| 0.00 | 0.913 | 0.838 | 0.115 | 0.670 |
| 0.43 | 0.903 | 0.815 | 0.122 | 0.695 |
| 0.88 | 0.896 | 0.787 | 0.130 | 0.760 |
| 1.33 | 0.891 | 0.756 | 0.140 | 0.875 |
| 1.79 | 0.873 | 0.739 | 0.153 | 1.107 |
| 2.24 | 0.837 | 0.746 | 0.166 | 1.254 |
| 2.83 | 0.777 | 0.766 | 0.182 | 0.975 |
| 3.42 | 0.734 | 0.794 | 0.196 | 0.599 |
| 4.01 | 0.723 | 0.816 | 0.203 | 0.537 |

Hop 49 takes the ion from the site of atom 28 in cell [0 0 1] to that of atom 18. At the highest image its neighbours are Pd at 2.01, Pd at 2.27, Pd at 2.37, Fe at 2.66, O at 2.80, Pd at 2.80 Å. The tries that converged had saddles at 2.059, 2.300 and 2.295 eV.

| Path (Å) | x | y | z | Energy (eV) |
| --- | --- | --- | --- | --- |
| 0.00 | 0.393 | 0.590 | 1.070 | 0.001 |
| 1.15 | 0.355 | 0.636 | 1.049 | 0.455 |
| 2.30 | 0.389 | 0.714 | 1.022 | 1.719 |
| 3.47 | 0.389 | 0.781 | 0.991 | 1.859 |
| 4.64 | 0.311 | 0.864 | 0.961 | 2.059 |
| 5.60 | 0.262 | 0.899 | 0.937 | 1.587 |
| 6.57 | 0.276 | 0.923 | 0.923 | 1.069 |
| 7.56 | 0.318 | 0.869 | 0.914 | 0.316 |
| 8.56 | 0.322 | 0.761 | 0.917 | 0.098 |

Hop 50 takes the ion from the site of atom 31 in cell [0 0 0] to that of atom 24. At the highest image its neighbours are Pd at 1.98, Pd at 2.38, Pd at 2.42, Fe at 2.57, O at 2.75, F at 2.84 Å. The tries that converged had saddles at 2.131, 2.466 and 2.263 eV.

| Path (Å) | x | y | z | Energy (eV) |
| --- | --- | --- | --- | --- |
| 0.00 | 0.478 | 0.681 | 0.572 | 0.052 |
| 0.97 | 0.561 | 0.585 | 0.574 | 0.145 |
| 1.94 | 0.607 | 0.514 | 0.571 | 0.843 |
| 2.90 | 0.595 | 0.528 | 0.558 | 1.625 |
| 3.87 | 0.617 | 0.557 | 0.535 | 2.131 |
| 5.18 | 0.570 | 0.654 | 0.501 | 2.003 |
| 6.50 | 0.567 | 0.714 | 0.465 | 2.083 |
| 7.83 | 0.597 | 0.805 | 0.431 | 0.608 |
| 9.16 | 0.553 | 0.843 | 0.411 | 0.170 |

A hop's forward barrier is its saddle less its start, and its backward one the saddle less its end. The last column is the furthest that any other atom ends from where it began, which is large when the hop rearranges its surroundings.

| Hop | Length (Å) | Start (eV) | Saddle (eV) | End (eV) | Forward (eV) | Back (eV) | Steps | Others move (Å) |
| --- | --- | --- | --- | --- | --- | --- | --- | --- |
| 1 | 2.60 | 0.609 | 1.145 | 0.551 | 0.536 | 0.594 | 75 | 0.42 |
| 2 | 2.61 | 0.579 | 1.066 | 0.507 | 0.487 | 0.559 | 52 | 0.40 |
| 3 | 2.61 | 0.538 | 1.100 | 0.577 | 0.562 | 0.523 | 66 | 0.43 |
| 4 | 2.62 | 0.587 | 1.145 | 0.562 | 0.558 | 0.583 | 63 | 0.43 |
| 5 | 2.63 | 0.634 | 1.162 | 0.510 | 0.529 | 0.653 | 72 | 0.39 |
| 6 | 2.63 | 0.000 | 0.659 | 0.509 | 0.659 | 0.150 | 59 | 0.37 |
| 7 | 2.65 | 0.540 | 0.878 | 0.357 | 0.338 | 0.522 | 53 | 0.50 |
| 8 | 2.65 | 0.621 | 1.168 | 0.582 | 0.548 | 0.586 | 86 | 0.32 |
| 9 | 2.65 | 0.543 | 1.137 | 0.616 | 0.594 | 0.522 | 75 | 0.39 |
| 10 | 2.65 | 0.101 | 0.742 | 0.577 | 0.641 | 0.165 | 72 | 0.38 |
| 11 | 2.66 | 0.578 | 0.828 | 0.004 | 0.250 | 0.824 | 73 | 0.45 |
| 12 | 2.67 | 0.634 | 1.152 | 0.678 | 0.518 | 0.474 | 73 | 0.39 |
| 13 | 2.67 | 0.676 | 1.145 | 0.636 | 0.469 | 0.509 | 85 | 0.39 |
| 14 | 2.67 | 0.587 | 0.757 | 0.050 | 0.171 | 0.708 | 49 | 0.34 |
| 15 | 2.67 | 0.520 | 1.104 | 0.576 | 0.584 | 0.529 | 63 | 0.62 |
| 16 | 2.68 | 0.613 | 0.983 | 0.359 | 0.371 | 0.625 | 82 | 0.50 |
| 17 | 2.69 | 0.539 | 0.815 | 0.100 | 0.276 | 0.715 | 63 | 0.48 |
| 18 | 2.69 | 0.553 | 1.132 | 0.590 | 0.579 | 0.542 | 40 | 0.60 |
| 19 | 2.69 | 0.051 | 0.826 | 0.565 | 0.775 | 0.261 | 62 | 0.45 |
| 20 | 2.69 | 0.551 | 1.050 | 0.638 | 0.498 | 0.412 | 67 | 0.51 |
| 21 | 2.69 | 0.643 | 1.032 | 0.519 | 0.389 | 0.513 | 85 | 0.55 |
| 22 | 2.69 | 0.412 | 1.016 | 0.614 | 0.604 | 0.402 | 63 | 0.60 |
| 23 | 2.69 | 0.540 | 1.142 | 0.583 | 0.601 | 0.559 | 63 | 0.35 |
| 24 | 2.69 | 0.717 | 1.207 | 0.540 | 0.489 | 0.667 | 73 | 0.38 |
| 25 | 2.69 | 0.415 | 0.932 | 0.583 | 0.516 | 0.348 | 103 | 0.61 |
| 26 | 2.69 | 0.591 | 1.144 | 0.632 | 0.553 | 0.512 | 73 | 0.35 |
| 27 | 2.69 | 0.668 | 1.286 | 0.576 | 0.618 | 0.710 | 90 | 0.38 |
| 28 | 2.69 | 0.637 | 1.070 | 0.620 | 0.433 | 0.450 | 80 | 0.39 |
| 29 | 2.69 | 0.669 | 1.293 | 0.587 | 0.624 | 0.707 | 95 | 0.37 |
| 30 | 2.70 | 0.612 | 0.822 | 0.171 | 0.210 | 0.651 | 99 | 0.41 |
| 31 | 2.70 | 0.634 | 1.128 | 0.575 | 0.494 | 0.552 | 64 | 0.36 |
| 32 | 2.70 | 0.669 | 1.206 | 0.672 | 0.537 | 0.534 | 60 | 0.41 |
| 33 | 2.70 | 0.716 | 1.312 | 0.610 | 0.597 | 0.702 | 69 | 0.36 |
| 34 | 2.70 | 0.674 | 1.216 | 0.678 | 0.543 | 0.538 | 74 | 0.41 |
| 35 | 2.71 | 0.549 | 1.141 | 0.357 | 0.592 | 0.784 | 63 | 0.60 |
| 36 | 2.71 | 0.670 | 1.261 | 0.674 | 0.591 | 0.587 | 49 | 0.40 |
| 37 | 2.71 | 0.550 | 1.075 | 0.357 | 0.526 | 0.719 | 46 | 0.48 |
| 38 | 2.71 | 0.680 | 1.259 | 0.671 | 0.579 | 0.588 | 75 | 0.40 |
| 39 | 2.71 | 0.585 | 1.092 | 0.509 | 0.507 | 0.583 | 93 | 0.36 |
| 40 | 2.71 | 0.579 | 1.176 | 0.416 | 0.598 | 0.760 | 66 | 0.72 |
| 41 | 2.71 | 0.630 | 1.202 | 0.584 | 0.573 | 0.618 | 74 | 0.41 |
| 42 | 2.71 | 0.538 | 1.024 | 0.672 | 0.487 | 0.352 | 60 | 0.58 |
| 43 | 2.71 | 0.677 | 1.044 | 0.563 | 0.366 | 0.481 | 66 | 0.56 |
| 44 | 2.71 | 0.714 | 1.142 | 0.544 | 0.428 | 0.599 | 57 | 0.38 |
| 45 | 2.72 | 0.632 | 1.169 | 0.579 | 0.537 | 0.590 | 57 | 0.39 |
| 46 | 2.72 | 0.612 | 1.062 | 0.357 | 0.450 | 0.705 | 68 | 0.57 |
| 47 | 2.73 | 0.671 | 1.266 | 0.564 | 0.595 | 0.702 | 63 | 0.45 |
| 48 | 2.73 | 0.670 | 1.254 | 0.537 | 0.584 | 0.717 | 71 | 0.49 |
| 49 | 3.97 | 0.001 | 2.059 | 0.098 | 2.057 | 1.961 | 119 | 0.46 |
| 50 | 3.99 | 0.052 | 2.131 | 0.170 | 2.080 | 1.962 | 193 | 0.44 |

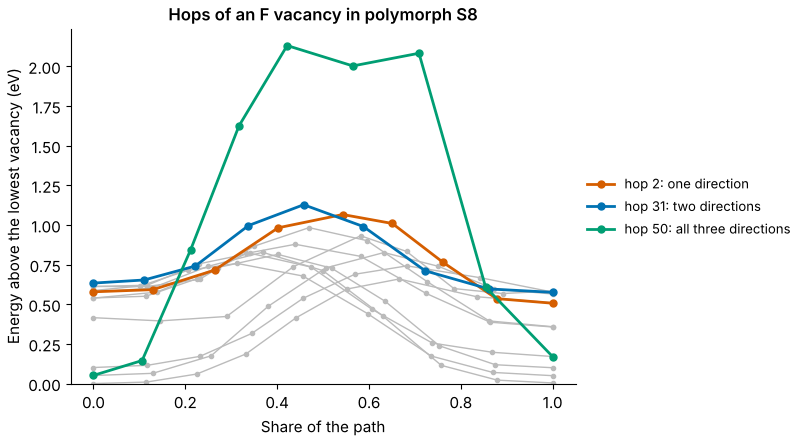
The energy along the ten lowest hops of an F vacancy in polymorph S8, and 3 more that open a way across, with a point for each image of the band. The coloured ones are those that first open a way across the crystal.

The ends also give a vacancy's energy on each kind of site. Where the lowest and highest differ, the vacancy can relax in more than one way.

| Atoms | Lowest end (eV) | Highest end (eV) |
| --- | --- | --- |
| 18 | 0.000 | 0.004 |
| 24 | 0.050 | 0.052 |
| 28 | 0.098 | 0.101 |
| 31 | 0.170 | 0.171 |
| 30 | 0.357 | 0.359 |
| 12 | 0.412 | 0.416 |
| 29 | 0.507 | 0.510 |
| 10 | 0.519 | 0.520 |
| 16 | 0.537 | 0.539 |
| 7 | 0.540 | 0.544 |
| 17 | 0.549 | 0.551 |
| 15 | 0.551 | 0.553 |
| 27 | 0.562 | 0.565 |
| 32 | 0.575 | 0.577 |
| 8 | 0.578 | 0.579 |
| 25 | 0.579 | 0.585 |
| 19 | 0.587 | 0.591 |
| 11 | 0.609 | 0.612 |
| 23 | 0.613 | 0.621 |
| 20 | 0.614 | 0.616 |
| 22 | 0.630 | 0.637 |
| 26 | 0.632 | 0.638 |
| 5 | 0.634 | 0.643 |
| 14 | 0.668 | 0.671 |
| 9 | 0.669 | 0.674 |
| 21 | 0.672 | 0.676 |
| 13 | 0.677 | 0.680 |
| 6 | 0.714 | 0.717 |

An easy hop may only rattle a vacancy between two sites. So the hops and their copies under the symmetry were added in order of their saddles, until they joined a site to its own image in another cell. That saddle, measured from the lowest vacancy, is the barrier to crossing the crystal.

| Crosses | Barrier (eV) | Set by hop |
| --- | --- | --- |
| along [0 1 0] | 1.066 | 2 |
| within the (0 0 1) planes | 1.128 | 31 |
| in all three directions | 2.131 | 50 |

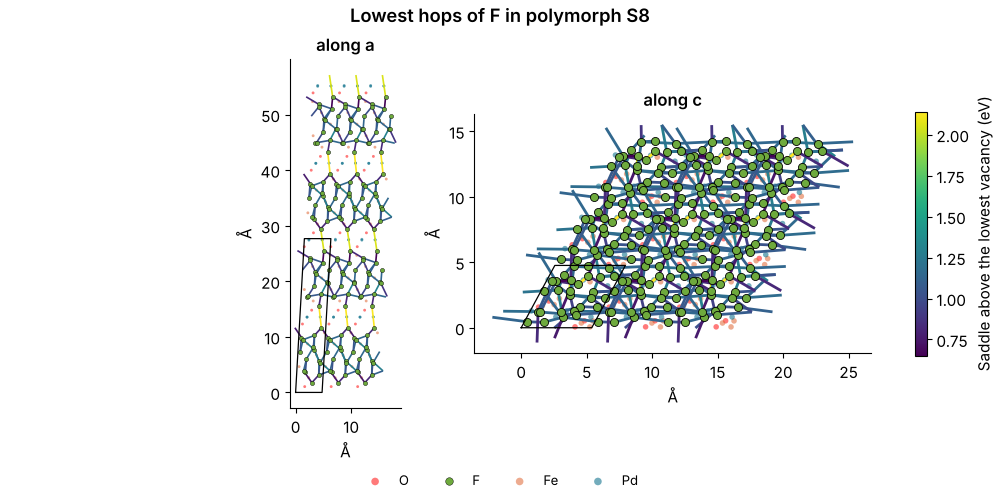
The F sites of polymorph S8 (outlined) and the hops between them whose saddles lie at most 2.13 eV above the lowest vacancy, drawn as straight lines and coloured by that height. They cross the crystal in all three directions. The black outline is the smallest cell (a, b, c = 5.39, 5.42, 27.74 Å; α, β, γ = 86°, 88°, 62°), whose axes needn't be the conventional cell's. Hops that overlap in projection may lie at different depths.

A vacancy's strain and charge reach its images, so the limiting hops were found again in 4×4×1 cells (800 sites, 19.0 Å wide). The largest of the changes in a hop's forward barrier, its backward barrier and its saddle's height above the band's lowest point is taken as the error, or 0.01 eV if it's less.

| Hop | The band's energies in the larger box (eV) | Forward and back there (eV) | In the first box (eV) |
| --- | --- | --- | --- |
| 2 | 0.000, 0.007, 0.064, 0.235, 0.430, 0.489, 0.351, 0.003, -0.045 | 0.489, 0.533 | 0.487, 0.559 |
| 31 | 0.000, 0.034, 0.289, 0.491, 0.386, 0.129, -0.013, -0.059, -0.062 | 0.491, 0.553 | 0.494, 0.552 |
| 50 | 0.000, 0.103, 0.839, 1.632, 2.109, 1.992, 1.980, 0.449, 0.117 | 2.109, 1.992 | 2.080, 1.962 |

An F vacancy crosses the crystal along [0 1 0] over 1.07 ± 0.03 eV, within the (0 0 1) planes over 1.13 ± 0.01 eV and in all three directions over 2.13 ± 0.03 eV. The error is the change in the limiting hop's own barrier in a larger box,
  though a way in more directions may need an earlier row's hop too, and share its error. It leaves out any change in that hop's height above the lowest vacancy, and the potential's own error.

With no vacancies put in, no diffusion of F through the framework was resolved in 40 ps at up to 1150 K.

No run with vacancies was made.

In the bands of F the potential warned, for 4% of the configurations, that its answers are less reliable.

